# Simulated properties of Al2ZnW3O13, polymorph S12

The nominal charges in Al2ZnW3O13 are Al +3, Zn +2, W +6 and O -2. A structure search gave the polymorphs and their orderings their names. “The learned potential” is the interatomic potential of that search. Our DFT code, like VASP, is a plane-wave DFT code. These logs supplement a report on the compound, whose other calculations supply the inputs that aren't derived here.

S12, an ordered state, as relaxed in r²SCAN+rVV10 with no U, in fractional coordinates:
P1; a 7.281, b 7.367, c 9.781, α 104.2, β 93.2, γ 119.0
Al 0.896 0.736 0.013
Al 0.060 0.456 0.989
Al 0.186 0.165 0.019
Al 0.616 0.290 0.009
Zn 0.722 0.504 0.509
Zn 0.060 0.941 0.513
W 0.403 0.017 0.248
W 0.402 0.446 0.770
W 0.084 0.522 0.283
W 0.574 0.692 0.251
W 0.235 0.770 0.767
W 0.724 0.938 0.770
O 0.751 0.810 0.141
O 0.059 0.641 0.895
O 0.779 0.207 0.891
O 0.632 0.484 0.901
O 0.161 0.975 0.126
O 0.046 0.294 0.120
O 0.193 0.490 0.675
O 0.167 0.821 0.354
O 0.327 0.552 0.365
O 0.466 0.896 0.671
O 0.615 0.618 0.670
O 0.586 0.952 0.350
O 0.457 0.399 0.126
O 0.584 0.130 0.136
O 0.892 0.529 0.107
O 0.917 0.926 0.908
O 0.208 0.343 0.896
O 0.342 0.060 0.901
O 0.756 0.704 0.390
O 0.902 0.412 0.391
O 0.882 0.018 0.644
O 0.034 0.742 0.637
O 0.459 0.246 0.391
O 0.319 0.196 0.639
O 0.488 0.765 0.877
O 0.304 0.684 0.140
Al has 6 O at 1.81–1.97 Å; Zn has 5 O at 1.94–2.13 Å; W has 6 O at 1.75–2.27 Å.
By those neighbours, the Al polyhedra share edges with one another and form sheets; the Zn polyhedra share edges with one another and form isolated groups; the W polyhedra share edges with one another and form isolated groups. All the bonds between cations and anions together form a three-dimensional network.

A calculation below may use another cell or other axes, or relax the structure again.

## Charges and bonding of Al2ZnW3O13 in polymorph S12

It is one ordered structure, in space group P1.

Bader's analysis divides space at the surfaces across which the electron density has no gradient, so that each nucleus has a basin. The basins were found in the density of all electrons, rebuilt from the projector-augmented waves, with the weights of Yu and Trinkle in critic2. The smooth valence density was then added up in them, since a grid can't resolve the cusps at the nuclei.

The cell has 38 atoms, and these vectors in Å, which fix the axes x, y and z and all fractional coordinates: a₁ = (7.2807, -0.0032, -0.0002); a₂ = (-3.5655, 6.4472, 0.0017); a₃ = (-0.5527, -3.0446, 9.2781). The density is that of r²SCAN+rVV10 in VASP at 600 eV, on a 3×3×2 mesh of k-points, and is tabulated on a grid of 128×128×180 points.

```
       N       E                     dE             d eps       ncg     rms          rms(c)
DAV:   1    -0.607729040533E+03   -0.60773E+03   -0.99988E+00  5728   0.271E+01    0.103E+02
DAV:   2    -0.607567464343E+03    0.16158E+00   -0.93724E-01  6000   0.228E+01    0.640E+01
DAV:   3    -0.607600796235E+03   -0.33332E-01   -0.20359E-01  6464   0.115E+01    0.237E+00
DAV:   4    -0.607569393517E+03    0.31403E-01   -0.72376E-02  6328   0.586E+00    0.629E-01
DAV:   5    -0.607570393462E+03   -0.99995E-03   -0.22183E-02  5872   0.650E-01    0.110E+00
DAV:   6    -0.607570368024E+03    0.25438E-04   -0.15890E-03  6440   0.415E-01    0.225E-01
DAV:   7    -0.607570573705E+03   -0.20568E-03   -0.64748E-04  5952   0.135E-01    0.752E-02
DAV:   8    -0.607570610026E+03   -0.36321E-04   -0.70978E-05  4360   0.885E-02    0.608E-02
DAV:   9    -0.607570599557E+03    0.10469E-04   -0.23416E-05  2616   0.444E-02
   1 F= -.60757060E+03 E0= -.60757060E+03  d E =-.266439E-16
```

This is critic2's table, with the atoms in order of atomic number. Volumes are in bohr³, each of 0.14818 Å³. The last column has the valence electrons in each basin, and the columns cp, ncp and mult, which label the sites, aren't used. Nor are Pop and Lap, the sums of the whole density and its Laplacian, which the cusps spoil.

```
* Integrated atomic properties
# Integrable properties 1 to 4
# Id   cp   ncp   Name  Z   mult     Volume            Pop             Lap          electrons
  1    1    1      O    8   --   9.69741875E+01  9.11742883E+00 -2.53374609E-01  7.11238489E+00
  2    2    2      O    8   --   8.95915085E+01  9.41503733E+00  1.17418532E+00  7.39635667E+00
  3    3    3      O    8   --   8.98543215E+01  9.34389062E+00  2.16626101E-01  7.33645799E+00
  4    4    4      O    8   --   8.75365576E+01  9.40205236E+00  2.51524201E-01  7.36267123E+00
  5    5    5      O    8   --   8.88065282E+01  9.40119865E+00 -4.93098323E-01  7.38361725E+00
  6    6    6      O    8   --   8.74030303E+01  9.37489826E+00 -3.38328241E-01  7.36107973E+00
  7    7    7      O    8   --   1.00857044E+02  9.04272453E+00 -1.61540612E-01  7.04533944E+00
  8    8    8      O    8   --   8.41192836E+01  9.15587287E+00 -5.88740565E-01  7.15958362E+00
  9    9    9      O    8   --   9.96491454E+01  9.02877037E+00  1.64416839E+00  7.02044331E+00
  10   10   10     O    8   --   9.80443750E+01  9.05573855E+00  2.06845365E-01  7.04056310E+00
  11   11   11     O    8   --   8.36821107E+01  9.16619679E+00 -2.61649242E-01  7.16428721E+00
  12   12   12     O    8   --   1.00916886E+02  9.11314730E+00  3.54064521E-01  7.04491796E+00
  13   13   13     O    8   --   8.04923914E+01  9.37373753E+00  8.39389796E-01  7.37082585E+00
  14   14   14     O    8   --   8.88288394E+01  9.14244881E+00 -3.00319247E-01  7.13541287E+00
  15   15   15     O    8   --   7.88067833E+01  9.57715289E+00 -4.05964705E-01  7.55759658E+00
  16   16   16     O    8   --   8.33195446E+01  9.40695614E+00 -2.30244881E-01  7.40016572E+00
  17   17   17     O    8   --   8.14099729E+01  9.41792908E+00 -4.31167240E-01  7.40661674E+00
  18   18   18     O    8   --   8.22924911E+01  9.41611034E+00  5.88647380E-01  7.38617168E+00
  19   19   19     O    8   --   8.48491602E+01  9.11061355E+00  3.64158175E+00  7.09571536E+00
  20   20   20     O    8   --   1.06839288E+02  8.97976205E+00 -1.34066768E+00  6.99009540E+00
  21   21   21     O    8   --   1.02644238E+02  8.97786471E+00 -2.35606667E-02  6.96244428E+00
  22   22   22     O    8   --   8.49216330E+01  9.06728261E+00 -6.78221120E-01  7.07141413E+00
  23   23   23     O    8   --   9.83593455E+01  8.99348281E+00 -4.10318300E-01  7.00017944E+00
  24   24   24     O    8   --   9.76552206E+01  9.03813655E+00 -2.34058802E-01  6.98243349E+00
  25   25   25     O    8   --   7.87290795E+01  9.22203618E+00  1.95483402E-01  7.21982493E+00
  26   26   26     O    8   --   7.49380433E+01  9.36910679E+00  3.73901941E-01  7.36382445E+00
  27   27   27     Al   13  --   2.20174797E+01  1.03539685E+01  1.19117380E+00  4.71577619E-01
  28   28   28     Al   13  --   2.15227567E+01  1.03731950E+01  2.35556288E-02  4.85408924E-01
  29   29   29     Al   13  --   2.19853477E+01  1.03455260E+01 -7.76185710E-02  4.74859735E-01
  30   30   30     Al   13  --   2.23426490E+01  1.03863281E+01 -5.60998919E-01  4.74271814E-01
  31   31   31     Zn   30  --   7.44136106E+01  2.76190764E+01 -4.01971023E-01  1.05624311E+01
  32   32   32     Zn   30  --   7.53606903E+01  2.75923290E+01 -4.91366805E-02  1.05611180E+01
  33   33   33     W    74  --   6.10791506E+01  6.76650612E+01 -4.06492778E-01  1.09318475E+01
  34   34   34     W    74  --   6.02199943E+01  6.79260196E+01  1.48304828E-01  1.09049299E+01
  35   35   35     W    74  --   6.52374375E+01  7.25916348E+01 -2.31838505E+00  1.10052305E+01
  36   36   36     W    74  --   6.15095474E+01  6.88261721E+01 -6.60020706E-01  1.09323212E+01
  37   37   37     W    74  --   6.03724102E+01  6.90931378E+01  5.78241804E-02  1.09039287E+01
  38   38   38     W    74  --   6.09411095E+01  6.81011820E+01 -2.81398647E-01  1.09216519E+01
------------------------------------------------------------------------------------------------
  Sum                            2.93852319E+03  7.50583207E+02 -1.19914634E-11  2.76000000E+02
```

critic2 took 13.0 s, reading the grids included, with 16 threads (Intel(R) Xeon(R) Processor @ 2.80GHz).

The basins hold 276.000 of the cell's 276 valence electrons, and fill 435.44 of its 435.44 Å³. An atom's charge is the valence count that the calculation gives it, less the electrons N in its basin. Its radius is that of a sphere of the basin's volume.

| Site | Atoms | Fractional position | Valence | N | Charge (e) | Volume (Å³) | Radius (Å) |
| --- | --- | --- | --- | --- | --- | --- | --- |
| Al1 | 1 | 0.896 0.736 0.013 | 3 | 0.472 | +2.528 | 3.26 | 0.92 |
| Al2 | 1 | 0.060 0.456 0.989 | 3 | 0.485 | +2.515 | 3.19 | 0.91 |
| Al3 | 1 | 0.186 0.165 0.019 | 3 | 0.475 | +2.525 | 3.26 | 0.92 |
| Al4 | 1 | 0.616 0.290 0.009 | 3 | 0.474 | +2.526 | 3.31 | 0.92 |
| Zn1 | 1 | 0.722 0.504 0.509 | 12 | 10.562 | +1.438 | 11.03 | 1.38 |
| Zn2 | 1 | 0.060 0.941 0.513 | 12 | 10.561 | +1.439 | 11.17 | 1.39 |
| W1 | 1 | 0.403 0.017 0.248 | 14 | 10.932 | +3.068 | 9.05 | 1.29 |
| W2 | 1 | 0.402 0.446 0.770 | 14 | 10.905 | +3.095 | 8.92 | 1.29 |
| W3 | 1 | 0.084 0.522 0.283 | 14 | 11.005 | +2.995 | 9.67 | 1.32 |
| W4 | 1 | 0.574 0.692 0.251 | 14 | 10.932 | +3.068 | 9.11 | 1.30 |
| W5 | 1 | 0.235 0.770 0.767 | 14 | 10.904 | +3.096 | 8.95 | 1.29 |
| W6 | 1 | 0.724 0.938 0.770 | 14 | 10.922 | +3.078 | 9.03 | 1.29 |
| O1 | 1 | 0.751 0.810 0.141 | 6 | 7.112 | -1.112 | 14.37 | 1.51 |
| O2 | 1 | 0.059 0.641 0.895 | 6 | 7.396 | -1.396 | 13.28 | 1.47 |
| O3 | 1 | 0.779 0.207 0.891 | 6 | 7.337 | -1.337 | 13.31 | 1.47 |
| O4 | 1 | 0.632 0.484 0.901 | 6 | 7.363 | -1.363 | 12.97 | 1.46 |
| O5 | 1 | 0.161 0.975 0.126 | 6 | 7.384 | -1.384 | 13.16 | 1.46 |
| O6 | 1 | 0.046 0.294 0.120 | 6 | 7.361 | -1.361 | 12.95 | 1.46 |
| O7 | 1 | 0.193 0.490 0.675 | 6 | 7.045 | -1.045 | 14.95 | 1.53 |
| O8 | 1 | 0.167 0.821 0.354 | 6 | 7.160 | -1.160 | 12.47 | 1.44 |
| O9 | 1 | 0.327 0.552 0.365 | 6 | 7.020 | -1.020 | 14.77 | 1.52 |
| O10 | 1 | 0.466 0.896 0.671 | 6 | 7.041 | -1.041 | 14.53 | 1.51 |
| O11 | 1 | 0.615 0.618 0.670 | 6 | 7.164 | -1.164 | 12.40 | 1.44 |
| O12 | 1 | 0.586 0.952 0.350 | 6 | 7.045 | -1.045 | 14.95 | 1.53 |
| O13 | 1 | 0.457 0.399 0.126 | 6 | 7.371 | -1.371 | 11.93 | 1.42 |
| O14 | 1 | 0.584 0.130 0.136 | 6 | 7.135 | -1.135 | 13.16 | 1.46 |
| O15 | 1 | 0.892 0.529 0.107 | 6 | 7.558 | -1.558 | 11.68 | 1.41 |
| O16 | 1 | 0.917 0.926 0.908 | 6 | 7.400 | -1.400 | 12.35 | 1.43 |
| O17 | 1 | 0.208 0.343 0.896 | 6 | 7.407 | -1.407 | 12.06 | 1.42 |
| O18 | 1 | 0.342 0.060 0.901 | 6 | 7.386 | -1.386 | 12.19 | 1.43 |
| O19 | 1 | 0.756 0.704 0.390 | 6 | 7.096 | -1.096 | 12.57 | 1.44 |
| O20 | 1 | 0.902 0.412 0.391 | 6 | 6.990 | -0.990 | 15.83 | 1.56 |
| O21 | 1 | 0.882 0.018 0.644 | 6 | 6.962 | -0.962 | 15.21 | 1.54 |
| O22 | 1 | 0.034 0.742 0.637 | 6 | 7.071 | -1.071 | 12.58 | 1.44 |
| O23 | 1 | 0.459 0.246 0.391 | 6 | 7.000 | -1.000 | 14.58 | 1.52 |
| O24 | 1 | 0.319 0.196 0.639 | 6 | 6.982 | -0.982 | 14.47 | 1.51 |
| O25 | 1 | 0.488 0.765 0.877 | 6 | 7.220 | -1.220 | 11.67 | 1.41 |
| O26 | 1 | 0.304 0.684 0.140 | 6 | 7.364 | -1.364 | 11.10 | 1.38 |

For an error bar the charges were found again in r²SCAN with lighter settings: 500 eV, a 2×2×1 mesh, a grid of 100×108×144 points and no rVV10.

```
* Integrated atomic properties
# Integrable properties 1 to 4
# Id   cp   ncp   Name  Z   mult     Volume            Pop             Lap          electrons
  1    1    1      O    8   --   9.67304510E+01  9.11115166E+00  3.99362505E-01  7.10851437E+00
  2    2    2      O    8   --   8.93775906E+01  9.42627624E+00  7.65614220E-01  7.39409632E+00
  3    3    3      O    8   --   8.99023730E+01  9.33694540E+00  1.01793016E+00  7.33505575E+00
  4    4    4      O    8   --   8.73839234E+01  9.40242531E+00 -2.59493175E+00  7.36047226E+00
  5    5    5      O    8   --   8.87066228E+01  9.44126403E+00  5.11662074E-02  7.38133786E+00
  6    6    6      O    8   --   8.74939981E+01  9.36713380E+00  6.76502886E-02  7.36079294E+00
  7    7    7      O    8   --   1.01315473E+02  9.04859957E+00  2.96698656E+00  7.04515875E+00
  8    8    8      O    8   --   8.39829407E+01  9.20507686E+00  6.76949396E-01  7.15909117E+00
  9    9    9      O    8   --   9.92855637E+01  8.99900063E+00  1.60579394E+00  7.01707208E+00
  10   10   10     O    8   --   9.78189591E+01  9.02671135E+00 -9.28704731E-01  7.03843657E+00
  11   11   11     O    8   --   8.35420908E+01  9.13592956E+00  6.80455032E-01  7.16434504E+00
  12   12   12     O    8   --   1.01221355E+02  9.01350677E+00 -2.25746844E-01  7.04426042E+00
  13   13   13     O    8   --   8.04276080E+01  9.40676450E+00  1.74739552E-01  7.36920506E+00
  14   14   14     O    8   --   8.87789645E+01  9.10913466E+00  7.10673565E-03  7.13244118E+00
  15   15   15     O    8   --   7.86561058E+01  9.58660594E+00  7.38632453E-01  7.55569030E+00
  16   16   16     O    8   --   8.31967867E+01  9.41942374E+00  2.80597184E-01  7.39830221E+00
  17   17   17     O    8   --   8.12859935E+01  9.47911113E+00  8.32817823E-01  7.40435434E+00
  18   18   18     O    8   --   8.22418147E+01  9.37993116E+00  4.38624845E+00  7.38487617E+00
  19   19   19     O    8   --   8.44961742E+01  9.08585982E+00  2.49407587E+00  7.09261433E+00
  20   20   20     O    8   --   1.06683301E+02  8.97381505E+00 -8.91016934E-01  6.98716702E+00
  21   21   21     O    8   --   1.02616621E+02  8.96055306E+00 -9.24180803E-02  6.95965657E+00
  22   22   22     O    8   --   8.45883658E+01  9.05218068E+00  6.88923486E-01  7.06838008E+00
  23   23   23     O    8   --   9.87382382E+01  8.98799838E+00 -7.29750793E-01  6.99832168E+00
  24   24   24     O    8   --   9.79396761E+01  9.09185027E+00 -1.31449374E+00  6.98067908E+00
  25   25   25     O    8   --   7.86655658E+01  9.20423132E+00  1.23896219E-02  7.22059010E+00
  26   26   26     O    8   --   7.48599453E+01  9.35995083E+00 -2.68305732E-01  7.36420697E+00
  27   27   27     Al   13  --   2.22104706E+01  1.03631052E+01  1.07912326E+00  4.75262554E-01
  28   28   28     Al   13  --   2.17008808E+01  1.03519596E+01 -1.21082834E+00  4.88847796E-01
  29   29   29     Al   13  --   2.21852841E+01  1.03442883E+01 -1.22806482E+00  4.78696148E-01
  30   30   30     Al   13  --   2.24969235E+01  1.02451188E+01  9.80545695E-02  4.77318226E-01
  31   31   31     Zn   30  --   7.42505526E+01  2.87029045E+01 -1.99856112E+00  1.05618392E+01
  32   32   32     Zn   30  --   7.52335284E+01  2.91365761E+01 -6.32783698E-01  1.05602276E+01
  33   33   33     W    74  --   6.13396261E+01  6.61356481E+01  3.10447423E-01  1.09379682E+01
  34   34   34     W    74  --   6.04605874E+01  7.79000469E+01 -5.15555250E+00  1.09100799E+01
  35   35   35     W    74  --   6.52633158E+01  6.80999176E+01 -3.03764788E+00  1.10113601E+01
  36   36   36     W    74  --   6.17159633E+01  6.70544885E+01  2.42440742E-02  1.09382254E+01
  37   37   37     W    74  --   6.05711812E+01  6.53626716E+01  1.79636430E-01  1.09085578E+01
  38   38   38     W    74  --   6.11583772E+01  6.86977236E+01  7.69861712E-01  1.09264994E+01
------------------------------------------------------------------------------------------------
  Sum                            2.93852319E+03  7.52005880E+02 -2.18647322E-11  2.76000001E+02
```

critic2 took 5.5 s, reading the grids included, with 16 threads (AMD EPYC).

Then they were found with those settings in the hybrid HSE06.

```
       N       E                     dE             d eps       ncg     rms          rms(c)
DAV:   1    -0.389636846841E+03   -0.38964E+03   -0.62472E+00  2256   0.437E+01    0.138E+02
DAV:   2    -0.389671632380E+03   -0.34786E-01   -0.95688E-01  2372   0.770E+00    0.140E+02
DAV:   3    -0.389623252468E+03    0.48380E-01   -0.11163E-01  2392   0.368E+00    0.120E+02
DAV:   4    -0.389612266084E+03    0.10986E-01   -0.39140E-02  2304   0.118E+00    0.926E+01
DAV:   5    -0.389607115359E+03    0.51507E-02   -0.10961E-02  2208   0.588E-01    0.690E+01
DAV:   6    -0.389605430293E+03    0.16851E-02   -0.35814E-03  1068   0.358E-01    0.517E+01
DAV:   7    -0.389604840887E+03    0.58941E-03   -0.15399E-03   868   0.289E-01    0.388E+01
DAV:   8    -0.389604548034E+03    0.29285E-03   -0.11682E-03   720   0.353E-01    0.291E+01
DAV:   9    -0.389604541490E+03    0.65445E-05   -0.18595E-03   828   0.269E-01    0.219E+01
DAV:  10    -0.389604563358E+03   -0.21869E-04   -0.79851E-04   696   0.357E-01    0.165E+01
DAV:  11    -0.389604635153E+03   -0.71794E-04   -0.97245E-04   688   0.188E-01    0.124E+01
DAV:  12    -0.389604681388E+03   -0.46236E-04   -0.50692E-04   688   0.302E-01    0.936E+00
DAV:  13    -0.389604723209E+03   -0.41821E-04   -0.42621E-04   688   0.143E-01    0.705E+00
DAV:  14    -0.389604751750E+03   -0.28541E-04   -0.26223E-04   688   0.213E-01
   1 F= -.38960475E+03 E0= -.38960475E+03  d E =-.508537E-38
```

```
* Integrated atomic properties
# Integrable properties 1 to 4
# Id   cp   ncp   Name  Z   mult     Volume            Pop             Lap          electrons
  1    1    1      O    8   --   9.69191823E+01  9.12110940E+00  4.22484728E-01  7.11848383E+00
  2    2    2      O    8   --   8.93797210E+01  9.43305783E+00  7.84185014E-01  7.40082805E+00
  3    3    3      O    8   --   8.99387461E+01  9.34518611E+00  1.04868627E+00  7.34334828E+00
  4    4    4      O    8   --   8.74079267E+01  9.41092423E+00 -2.80670252E+00  7.36896487E+00
  5    5    5      O    8   --   8.87570725E+01  9.44968000E+00  1.23177425E-01  7.38975660E+00
  6    6    6      O    8   --   8.74801905E+01  9.37582680E+00 -9.85197989E-03  7.36949059E+00
  7    7    7      O    8   --   1.01622858E+02  9.07001833E+00  2.87906704E+00  7.06635573E+00
  8    8    8      O    8   --   8.41685215E+01  9.22393580E+00  6.18055253E-01  7.17788286E+00
  9    9    9      O    8   --   9.95508555E+01  9.01774878E+00  1.70744780E+00  7.03577534E+00
  10   10   10     O    8   --   9.80948350E+01  9.04776420E+00 -9.52742545E-01  7.05924803E+00
  11   11   11     O    8   --   8.37214350E+01  9.15468509E+00  7.33487368E-01  7.18291132E+00
  12   12   12     O    8   --   1.01487422E+02  9.03519785E+00 -2.52062413E-01  7.06587324E+00
  13   13   13     O    8   --   8.04187159E+01  9.41511937E+00  1.55550439E-01  7.37756632E+00
  14   14   14     O    8   --   8.88684273E+01  9.12083996E+00  1.40505711E-02  7.14418867E+00
  15   15   15     O    8   --   7.85825471E+01  9.58675071E+00  5.86004137E-01  7.55602577E+00
  16   16   16     O    8   --   8.31744436E+01  9.42675869E+00  2.26440721E-01  7.40562615E+00
  17   17   17     O    8   --   8.12582100E+01  9.48619702E+00  8.25920376E-01  7.41145362E+00
  18   18   18     O    8   --   8.22298505E+01  9.38818550E+00  4.25442587E+00  7.39307060E+00
  19   19   19     O    8   --   8.47774830E+01  9.10126379E+00  2.56569827E+00  7.10793091E+00
  20   20   20     O    8   --   1.07212217E+02  8.98965932E+00 -9.54400156E-01  7.00304626E+00
  21   21   21     O    8   --   1.02993452E+02  8.97442417E+00 -6.34280372E-02  6.97331097E+00
  22   22   22     O    8   --   8.48660291E+01  9.06647695E+00  6.67661054E-01  7.08251988E+00
  23   23   23     O    8   --   9.91551461E+01  9.00320944E+00 -8.24586097E-01  7.01350113E+00
  24   24   24     O    8   --   9.82654156E+01  9.10539088E+00 -1.38200808E+00  6.99403698E+00
  25   25   25     O    8   --   7.87557762E+01  9.22363851E+00 -3.48549517E-02  7.23986004E+00
  26   26   26     O    8   --   7.48354518E+01  9.37090205E+00 -3.37586818E-01  7.37520950E+00
  27   27   27     Al   13  --   2.23252934E+01  1.03739438E+01  1.14434092E+00  4.85689557E-01
  28   28   28     Al   13  --   2.17953715E+01  1.03627570E+01 -1.14892560E+00  4.99262648E-01
  29   29   29     Al   13  --   2.22995778E+01  1.03554345E+01 -1.14930917E+00  4.89445122E-01
  30   30   30     Al   13  --   2.26160770E+01  1.02561217E+01  1.09281647E-01  4.87939103E-01
  31   31   31     Zn   30  --   7.31061079E+01  2.86952735E+01 -1.98472931E+00  1.05547695E+01
  32   32   32     Zn   30  --   7.40242562E+01  2.91279702E+01 -6.20972177E-01  1.05522568E+01
  33   33   33     W    74  --   6.10274553E+01  6.60773747E+01  3.20799242E-01  1.08798992E+01
  34   34   34     W    74  --   6.01372085E+01  7.78391778E+01 -4.74556683E+00  1.08493933E+01
  35   35   35     W    74  --   6.48148728E+01  6.80411541E+01 -3.06375204E+00  1.09528723E+01
  36   36   36     W    74  --   6.13917027E+01  6.69948063E+01  5.08310850E-03  1.08788033E+01
  37   37   37     W    74  --   6.02305727E+01  6.53000576E+01  2.11557411E-01  1.08460853E+01
  38   38   38     W    74  --   6.08327662E+01  6.86382562E+01  9.28074058E-01  1.08673193E+01
------------------------------------------------------------------------------------------------
  Sum                            2.93852319E+03  7.52006278E+02 -4.78006523E-12  2.76000001E+02
```

The error bar is the root of the sum of the squares of the two changes in each element's mean. It covers the settings and the choice between these two functionals, and not the choice of how to divide space.

| Element | First run (e) | Lighter settings (e) | HSE06 (e) | ± |
| --- | --- | --- | --- | --- |
| Al | +2.523 | +2.520 | +2.509 | 0.011 |
| Zn | +1.438 | +1.439 | +1.446 | 0.007 |
| W | +3.067 | +3.061 | +3.121 | 0.060 |
| O | -1.207 | -1.205 | -1.218 | 0.013 |

Hirshfeld's rule divides space otherwise. It shares the density at each point among the atoms in proportion to their free, neutral densities, and usually gives smaller charges. Here it was applied to the smooth valence density of the first run.

```
* Integrated atomic properties
# Integrable properties 1 to 4
# Id   cp   ncp   Name  Z   mult     Volume            Pop             Lap          electrons
  1    1    1      O    8   --   6.07651339E+01  8.23979409E+00 -2.21318264E+00  6.21739855E+00
  2    2    2      O    8   --   5.16050594E+01  8.29213624E+00 -2.82983092E+00  6.25798424E+00
  3    3    3      O    8   --   5.25004315E+01  8.26199734E+00 -2.77879067E+00  6.23967802E+00
  4    4    4      O    8   --   5.15906793E+01  8.31008596E+00 -2.79397908E+00  6.25696338E+00
  5    5    5      O    8   --   5.20857967E+01  8.29281000E+00 -2.80576686E+00  6.26033274E+00
  6    6    6      O    8   --   5.30716151E+01  8.29168237E+00 -2.71080804E+00  6.26335569E+00
  7    7    7      O    8   --   6.72822669E+01  8.27235218E+00 -2.03594506E+00  6.26450201E+00
  8    8    8      O    8   --   5.36681036E+01  8.28279365E+00 -2.28214816E+00  6.27797690E+00
  9    9    9      O    8   --   6.60658707E+01  8.26499057E+00 -1.95665471E+00  6.24519858E+00
  10   10   10     O    8   --   6.58183225E+01  8.27731637E+00 -2.03695249E+00  6.25132336E+00
  11   11   11     O    8   --   5.32755765E+01  8.28389662E+00 -2.31560586E+00  6.27355025E+00
  12   12   12     O    8   --   6.77106552E+01  8.33962225E+00 -2.02329693E+00  6.26003262E+00
  13   13   13     O    8   --   4.90489286E+01  8.27652902E+00 -2.81829967E+00  6.26011668E+00
  14   14   14     O    8   --   5.73875583E+01  8.25330524E+00 -2.26771687E+00  6.23046277E+00
  15   15   15     O    8   --   4.66684439E+01  8.30915970E+00 -3.12148296E+00  6.27647378E+00
  16   16   16     O    8   --   4.99542557E+01  8.28809318E+00 -2.84127162E+00  6.26695823E+00
  17   17   17     O    8   --   4.87884002E+01  8.28697365E+00 -2.84855683E+00  6.25985465E+00
  18   18   18     O    8   --   4.98017928E+01  8.31012439E+00 -2.83031426E+00  6.26719558E+00
  19   19   19     O    8   --   5.42735174E+01  8.28723985E+00 -2.07528819E+00  6.26194694E+00
  20   20   20     O    8   --   6.83367594E+01  8.25068452E+00 -1.79018442E+00  6.24899828E+00
  21   21   21     O    8   --   6.72492519E+01  8.26470620E+00 -1.78588599E+00  6.23728147E+00
  22   22   22     O    8   --   5.47064827E+01  8.25837527E+00 -2.06117833E+00  6.25179470E+00
  23   23   23     O    8   --   6.43529736E+01  8.26188061E+00 -1.79822737E+00  6.25697832E+00
  24   24   24     O    8   --   6.39151664E+01  8.30804248E+00 -1.80132044E+00  6.24054018E+00
  25   25   25     O    8   --   5.24255091E+01  8.30546498E+00 -2.47930606E+00  6.29613229E+00
  26   26   26     O    8   --   4.71866777E+01  8.29262733E+00 -2.85555695E+00  6.27894504E+00
  27   27   27     Al   13  --   9.29232661E+01  1.25234885E+01  5.68764609E+00  2.67188684E+00
  28   28   28     Al   13  --   8.62166595E+01  1.25651606E+01  5.55464540E+00  2.71170383E+00
  29   29   29     Al   13  --   8.95569502E+01  1.25199515E+01  5.61791684E+00  2.67920371E+00
  30   30   30     Al   13  --   9.09936214E+01  1.25515972E+01  5.64483470E+00  2.66946203E+00
  31   31   31     Zn   30  --   1.22148724E+02  2.85492309E+01  2.41073698E+00  1.14967953E+01
  32   32   32     Zn   30  --   1.23216895E+02  2.85172573E+01  2.40546285E+00  1.14902366E+01
  33   33   33     W    74  --   1.43711567E+02  6.99701824E+01  5.87743443E+00  1.32696916E+01
  34   34   34     W    74  --   1.41205610E+02  7.02499589E+01  5.90474736E+00  1.32600896E+01
  35   35   35     W    74  --   1.50702583E+02  7.48329845E+01  5.49699318E+00  1.32761711E+01
  36   36   36     W    74  --   1.43843492E+02  7.11214796E+01  5.80835335E+00  1.32603354E+01
  37   37   37     W    74  --   1.39433421E+02  7.14119188E+01  5.88370875E+00  1.32533758E+01
  38   38   38     W    74  --   1.45035175E+02  7.04073129E+01  5.86507146E+00  1.32590731E+01
------------------------------------------------------------------------------------------------
  Sum                            2.93852319E+03  7.50583207E+02 -2.20712337E-11  2.76000000E+02
```

critic2 took 27.8 s, reading the grids included, with 16 threads (Intel(R) Xeon(R) Processor @ 2.80GHz).

| Element | Valence | Mean N | Hirshfeld charge (e) | Bader charge (e) |
| --- | --- | --- | --- | --- |
| Al | 3 | 2.683 | +0.317 | +2.523 |
| Zn | 12 | 11.494 | +0.506 | +1.438 |
| W | 14 | 13.263 | +0.737 | +3.067 |
| O | 6 | 6.258 | -0.258 | -1.207 |

The nominal charges are oxidation states that were assumed with the composition, and not calculated, so they need not be this structure's. Against them the mean Bader charges are Al +2.52 for +3 (84%), Zn +1.44 for +2 (72%), W +3.07 for +6 (51%) and O -1.21 for -2 (60%).

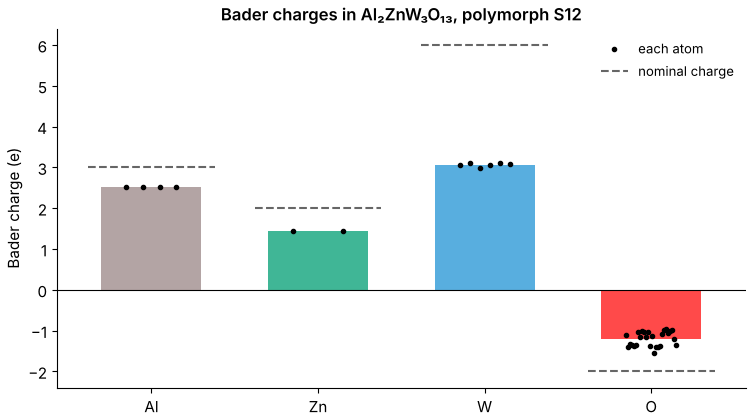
The Bader charge of each atom (dots) and each element's mean (bars), with the assumed nominal charges (dashed).

Neighbours are pairs with no third atom in the sphere that they span, and within 1.2 times either atom's nearest distance, with each distance scaled by the two covalent radii. A contact with under a fifth of the density of the densest one between the same elements is left out, as is one whose line dips twice. Along each pair's straight line the density of all electrons was interpolated, and its least value found. That lies close to the bond critical point of an unbent bond. It is low where closed shells touch, and higher where electrons are shared. Its place divides the distance into two radii.

| Pair | Distance (Å) | In the cell | Least density (e/Å³) | First radius (Å) | Second radius (Å) |
| --- | --- | --- | --- | --- | --- |
| W6–O21 | 1.747 | 1 | 1.632 | 0.93 | 0.82 |
| W3–O20 | 1.748 | 1 | 1.639 | 0.93 | 0.82 |
| W2–O24 | 1.754 | 1 | 1.603 | 0.93 | 0.82 |
| W1–O23 | 1.760 | 1 | 1.597 | 0.93 | 0.83 |
| W4–O1 | 1.765 | 1 | 1.558 | 0.94 | 0.83 |
| W1–O14 | 1.781 | 1 | 1.494 | 0.94 | 0.84 |
| W3–O9 | 1.788 | 1 | 1.513 | 0.95 | 0.84 |
| W5–O22 | 1.788 | 1 | 1.469 | 0.95 | 0.84 |
| W4–O19 | 1.801 | 1 | 1.427 | 0.95 | 0.85 |
| W6–O3 | 1.877 | 1 | 1.187 | 0.99 | 0.88 |
| W4–O12 | 1.885 | 1 | 1.183 | 1.00 | 0.89 |
| W3–O8 | 1.898 | 1 | 1.149 | 1.01 | 0.89 |
| W5–O7 | 1.904 | 1 | 1.140 | 1.01 | 0.89 |
| W2–O4 | 1.909 | 1 | 1.095 | 1.01 | 0.90 |
| W6–O10 | 1.909 | 1 | 1.112 | 1.01 | 0.90 |
| W3–O6 | 1.912 | 1 | 1.104 | 1.01 | 0.90 |
| W5–O10 | 1.915 | 1 | 1.097 | 1.01 | 0.90 |
| W1–O5 | 1.920 | 1 | 1.063 | 1.02 | 0.90 |
| W4–O13 | 1.921 | 1 | 1.057 | 1.02 | 0.90 |
| W1–O12 | 1.922 | 1 | 1.073 | 1.02 | 0.90 |
| W5–O2 | 1.923 | 1 | 1.054 | 1.02 | 0.90 |
| W2–O17 | 1.927 | 1 | 1.043 | 1.02 | 0.91 |
| W2–O7 | 1.939 | 1 | 1.037 | 1.03 | 0.91 |
| W6–O16 | 1.942 | 1 | 1.011 | 1.03 | 0.91 |
| W5–O18 | 1.946 | 1 | 0.997 | 1.03 | 0.91 |
| W2–O11 | 1.960 | 1 | 0.981 | 1.04 | 0.92 |
| W6–O11 | 2.032 | 1 | 0.817 | 1.06 | 0.98 |
| W2–O25 | 2.079 | 1 | 0.748 | 1.08 | 1.00 |
| W5–O25 | 2.101 | 1 | 0.717 | 1.09 | 1.01 |
| W6–O25 | 2.104 | 1 | 0.701 | 1.09 | 1.01 |
| W4–O9 | 2.126 | 1 | 0.634 | 1.11 | 1.02 |
| W1–O26 | 2.136 | 1 | 0.649 | 1.11 | 1.03 |
| W1–O8 | 2.155 | 1 | 0.595 | 1.12 | 1.03 |
| W4–O26 | 2.162 | 1 | 0.606 | 1.12 | 1.04 |
| W3–O15 | 2.183 | 1 | 0.572 | 1.14 | 1.05 |
| W3–O26 | 2.275 | 1 | 0.469 | 1.16 | 1.11 |
| Zn1–O23 | 1.939 | 1 | 0.620 | 0.95 | 0.99 |
| Zn2–O24 | 1.944 | 1 | 0.612 | 0.95 | 0.99 |
| Zn1–O11 | 1.980 | 1 | 0.573 | 0.97 | 1.01 |
| Zn2–O8 | 1.987 | 1 | 0.564 | 0.97 | 1.01 |
| Zn1–O19 | 2.023 | 1 | 0.507 | 0.99 | 1.03 |
| Zn1–O20 | 2.038 | 1 | 0.487 | 1.00 | 1.04 |
| Zn2–O21 | 2.040 | 1 | 0.486 | 1.00 | 1.04 |
| Zn2–O22 | 2.067 | 1 | 0.455 | 1.01 | 1.05 |
| Zn2–O19 | 2.078 | 1 | 0.448 | 1.02 | 1.06 |
| Zn1–O22 | 2.132 | 1 | 0.393 | 1.04 | 1.09 |
| Al2–O17 | 1.813 | 1 | 0.574 | 0.76 | 1.05 |
| Al2–O2 | 1.827 | 1 | 0.552 | 0.77 | 1.06 |
| Al1–O1 | 1.834 | 1 | 0.522 | 0.77 | 1.06 |
| Al4–O14 | 1.859 | 1 | 0.494 | 0.78 | 1.08 |
| Al3–O6 | 1.868 | 1 | 0.489 | 0.78 | 1.08 |
| Al1–O16 | 1.883 | 1 | 0.478 | 0.79 | 1.09 |
| Al3–O13 | 1.884 | 1 | 0.478 | 0.79 | 1.09 |
| Al1–O5 | 1.887 | 1 | 0.470 | 0.79 | 1.09 |
| Al4–O18 | 1.892 | 1 | 0.471 | 0.79 | 1.10 |
| Al3–O5 | 1.893 | 1 | 0.466 | 0.80 | 1.10 |
| Al4–O15 | 1.895 | 1 | 0.480 | 0.80 | 1.10 |
| Al3–O16 | 1.896 | 1 | 0.464 | 0.80 | 1.10 |
| Al2–O15 | 1.898 | 1 | 0.481 | 0.78 | 1.12 |
| Al4–O3 | 1.905 | 1 | 0.446 | 0.80 | 1.10 |
| Al1–O4 | 1.912 | 1 | 0.443 | 0.80 | 1.11 |
| Al2–O6 | 1.925 | 1 | 0.443 | 0.79 | 1.14 |
| Al2–O26 | 1.936 | 1 | 0.421 | 0.79 | 1.14 |
| Al4–O4 | 1.937 | 1 | 0.414 | 0.79 | 1.14 |
| Al2–O3 | 1.938 | 1 | 0.408 | 0.79 | 1.14 |
| Al1–O2 | 1.939 | 1 | 0.410 | 0.79 | 1.14 |
| Al3–O17 | 1.940 | 1 | 0.409 | 0.80 | 1.14 |
| Al3–O18 | 1.945 | 1 | 0.408 | 0.80 | 1.15 |
| Al1–O15 | 1.955 | 1 | 0.406 | 0.80 | 1.15 |
| Al4–O13 | 1.968 | 1 | 0.384 | 0.81 | 1.16 |

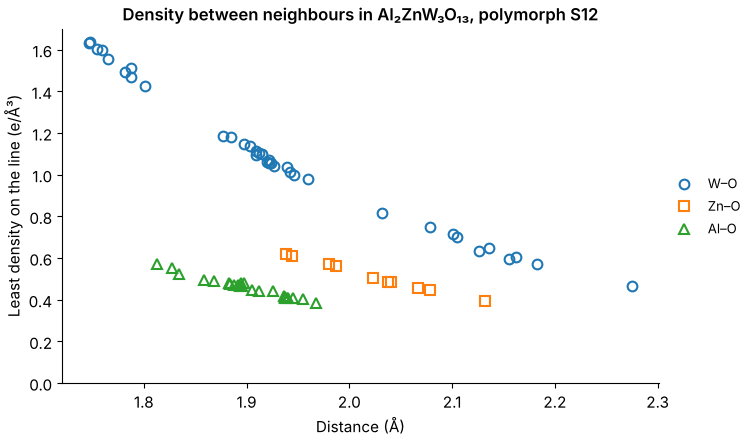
The least electron density on the straight line between each pair of neighbours, against their distance.

This is the density in e/Å³ along the densest contact of each pair of elements, against the share of the way from the first atom to the second.

| Share | W–O, 1.75 Å | Zn–O, 1.94 Å | Al–O, 1.81 Å |
| --- | --- | --- | --- |
| 0.15 | 150 | 44.4 | 25 |
| 0.20 | 47.4 | 21.3 | 10.2 |
| 0.25 | 18.2 | 9.01 | 4.02 |
| 0.30 | 9.31 | 3.84 | 1.65 |
| 0.35 | 5.37 | 1.78 | 0.824 |
| 0.40 | 3.27 | 0.973 | 0.59 |
| 0.45 | 2.18 | 0.677 | 0.597 |
| 0.50 | 1.72 | 0.624 | 0.726 |
| 0.55 | 1.66 | 0.721 | 0.961 |
| 0.60 | 1.9 | 0.972 | 1.33 |
| 0.65 | 2.39 | 1.42 | 1.89 |
| 0.70 | 3.18 | 2.14 | 2.71 |
| 0.75 | 4.31 | 3.23 | 3.87 |
| 0.80 | 5.72 | 4.74 | 5.38 |
| 0.85 | 7.67 | 6.64 | 7.33 |

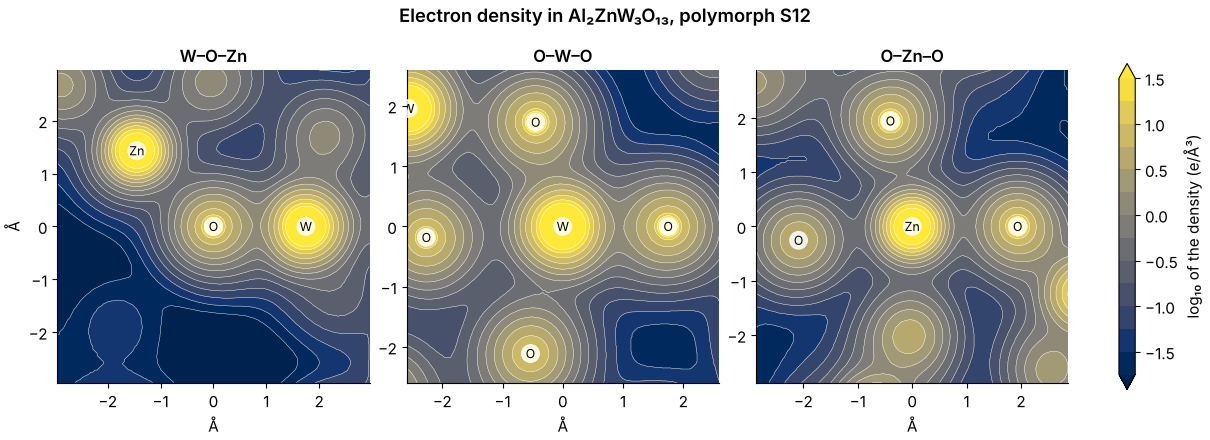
The density of all electrons in planes through W–O–Zn, O–W–O and O–Zn–O, with contours a quarter of a decade apart. Atoms within 0.35 Å of a plane are labelled.

The electron localisation function, ELF, is near 1 where electrons pair, 0.5 in a uniform gas, and near 0 between closed shells. It was found from the smooth valence orbitals on a grid of 48×48×60 points, so it is only qualitative near a nucleus, and means nothing inside the cores. These are its values along the same lines.

| Share | W–O | Zn–O | Al–O |
| --- | --- | --- | --- |
| 0.25 | 0.83 | 0.03 | 0.16 |
| 0.30 | 0.79 | 0.08 | 0.35 |
| 0.35 | 0.69 | 0.13 | 0.55 |
| 0.40 | 0.51 | 0.16 | 0.69 |
| 0.45 | 0.35 | 0.17 | 0.77 |
| 0.50 | 0.31 | 0.21 | 0.81 |
| 0.55 | 0.41 | 0.40 | 0.85 |
| 0.60 | 0.60 | 0.67 | 0.87 |
| 0.65 | 0.75 | 0.81 | 0.87 |
| 0.70 | 0.79 | 0.84 | 0.85 |
| 0.75 | 0.77 | 0.83 | 0.81 |

| Pair | Mean ELF where the density is least |
| --- | --- |
| W–O | 0.31 |
| Zn–O | 0.16 |
| Al–O | 0.68 |

Only the outer shell of Al counts in this ELF, which raises it beside that element even where a bond is ionic. A high value there doesn't show covalent bonding.

Its maxima above 0.6 that lie over 0.45 Å from every nucleus mark bonding pairs, lone pairs, or the closed outer shell of an anion or a cation. One this close to a heavy atom can lie inside its core. In a void with almost no density the function is unreliable. Those over 0.5 Å beyond the nearest atom's covalent radius aren't listed. This is the highest beside each site.

| Nearest site | ELF | Fractional position | Distance (Å) | Next nearest | Its distance (Å) |
| --- | --- | --- | --- | --- | --- |
| O1 | 0.88 | 0.812 0.812 0.100 | 0.61 | Al1 | 1.25 |
| W3 | 0.88 | 0.104 0.562 0.333 | 0.48 | O20 | 1.59 |
| O7 | 0.88 | 0.125 0.417 0.617 | 0.65 | W2 | 2.33 |
| O21 | 0.88 | 0.938 0.042 0.600 | 0.60 | Zn2 | 1.58 |
| O10 | 0.88 | 0.458 0.917 0.617 | 0.59 | W6 | 2.30 |
| O14 | 0.87 | 0.604 0.167 0.083 | 0.63 | Al4 | 1.27 |
| O5 | 0.87 | 0.062 0.896 0.100 | 0.65 | Al1 | 1.26 |
| O26 | 0.87 | 0.229 0.604 0.083 | 0.67 | Al2 | 1.28 |
| W1 | 0.87 | 0.479 0.062 0.267 | 0.48 | O14 | 1.59 |
| O15 | 0.87 | 0.792 0.438 0.083 | 0.69 | Al4 | 1.23 |
| O9 | 0.87 | 0.354 0.542 0.417 | 0.57 | W3 | 2.22 |
| O2 | 0.87 | 0.062 0.562 0.917 | 0.68 | Al2 | 1.18 |
| O20 | 0.87 | 0.854 0.375 0.433 | 0.59 | Zn1 | 1.73 |
| O13 | 0.87 | 0.354 0.312 0.100 | 0.69 | Al3 | 1.22 |
| W4 | 0.87 | 0.604 0.646 0.233 | 0.49 | O13 | 1.62 |
| O23 | 0.87 | 0.417 0.271 0.433 | 0.58 | Zn1 | 1.98 |
| O25 | 0.87 | 0.542 0.812 0.933 | 0.57 | W6 | 2.23 |
| O3 | 0.87 | 0.708 0.229 0.917 | 0.65 | Al4 | 1.28 |
| O4 | 0.87 | 0.729 0.583 0.933 | 0.71 | Al1 | 1.22 |
| O12 | 0.87 | 0.625 0.000 0.417 | 0.63 | W4 | 2.29 |
| O17 | 0.87 | 0.167 0.396 0.933 | 0.65 | Al2 | 1.17 |
| O24 | 0.87 | 0.292 0.125 0.583 | 0.60 | Zn2 | 1.53 |
| O16 | 0.87 | 0.896 0.854 0.950 | 0.71 | Al1 | 1.18 |
| O18 | 0.87 | 0.438 0.125 0.933 | 0.63 | Al4 | 1.28 |
| W6 | 0.87 | 0.792 0.000 0.783 | 0.46 | O21 | 1.56 |
| O6 | 0.87 | 0.958 0.229 0.117 | 0.58 | W3 | 2.09 |
| W2 | 0.87 | 0.417 0.396 0.783 | 0.47 | O24 | 1.59 |
| W5 | 0.87 | 0.292 0.771 0.800 | 0.50 | O25 | 1.60 |
| O8 | 0.86 | 0.208 0.875 0.317 | 0.59 | W1 | 1.61 |
| O22 | 0.86 | 0.979 0.729 0.583 | 0.59 | Zn2 | 1.71 |
| O11 | 0.85 | 0.646 0.604 0.617 | 0.59 | Zn1 | 1.43 |
| O19 | 0.85 | 0.771 0.667 0.433 | 0.59 | Zn1 | 1.47 |

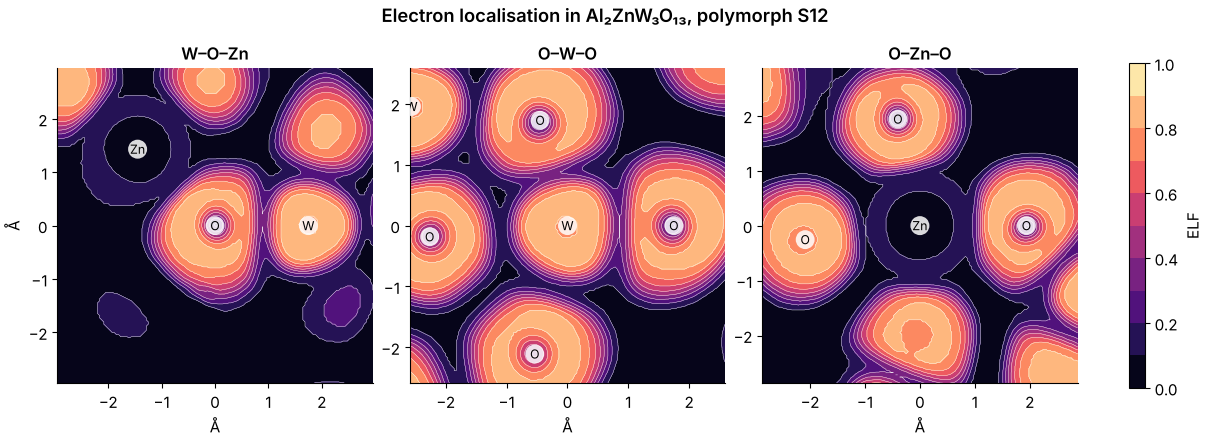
The electron localisation function of the valence electrons in planes through W–O–Zn, O–W–O and O–Zn–O. Atoms within 0.35 Å of a plane are labelled, and values inside their cores mean nothing. Any specks or ragged edges where the density is low are numerical noise.

VASP averages an electron's electrostatic energy in the smooth density over a small sphere round each nucleus. Between atoms of one element, a lower energy tends to bind the core electrons more tightly. It isn't a core level, which also feels exchange and correlation, and the true shape of the atom's own shells inside its sphere. So calculated core levels can split by more or less. These are VASP's values in eV, with the atoms in order of atomic number.

```
 average (electrostatic) potential at core
       1-119.0841       2-118.9557       3-119.0903       4-118.8768       5-118.7868
       6-118.5388       7-118.9130       8-118.9941       9-119.0550      10-119.1023
      11-119.1646      12-118.9780      13-118.7963      14-118.9246      15-118.5836
      16-118.7461      17-118.9425      18-118.8034      19-119.3102      20-119.1791
      21-119.2636      22-119.4667      23-119.0298      24-119.3307      25-118.3276
      26-118.6265      27 -76.9775      28 -76.8626      29 -77.0150      30 -77.0774
      31 -67.6289      32 -67.7037      33-100.4946      34-100.7761      35-100.4075
      36-100.6391      37-100.8904      38-100.7277
```

| Site | Energy at the core (eV) | Below the element's mean (eV) | Madelung potential of the Bader charges (V) | Of the nominal charges (V) |
| --- | --- | --- | --- | --- |
| Al1 | -76.978 | -0.01 | -28.34 | -37.03 |
| Al2 | -76.863 | -0.12 | -27.26 | -33.50 |
| Al3 | -77.015 | +0.03 | -27.76 | -35.90 |
| Al4 | -77.077 | +0.09 | -27.76 | -36.25 |
| Zn1 | -67.629 | -0.04 | -18.47 | -31.19 |
| Zn2 | -67.704 | +0.04 | -18.41 | -31.20 |
| W1 | -100.495 | -0.16 | -32.07 | -59.45 |
| W2 | -100.776 | +0.12 | -32.04 | -58.91 |
| W3 | -100.407 | -0.25 | -30.82 | -58.08 |
| W4 | -100.639 | -0.02 | -31.79 | -58.86 |
| W5 | -100.890 | +0.23 | -31.86 | -58.30 |
| W6 | -100.728 | +0.07 | -31.93 | -59.21 |
| O1 | -119.084 | +0.13 | +15.28 | +27.09 |
| O2 | -118.956 | 0.00 | +20.45 | +29.88 |
| O3 | -119.090 | +0.13 | +19.44 | +28.72 |
| O4 | -118.877 | -0.08 | +19.51 | +28.47 |
| O5 | -118.787 | -0.17 | +19.75 | +28.41 |
| O6 | -118.539 | -0.42 | +19.41 | +29.02 |
| O7 | -118.913 | -0.04 | +13.64 | +27.62 |
| O8 | -118.994 | +0.04 | +14.98 | +27.82 |
| O9 | -119.055 | +0.10 | +13.00 | +27.66 |
| O10 | -119.102 | +0.15 | +13.68 | +28.08 |
| O11 | -119.165 | +0.21 | +15.38 | +27.66 |
| O12 | -118.978 | +0.02 | +13.38 | +27.67 |
| O13 | -118.796 | -0.16 | +20.07 | +29.50 |
| O14 | -118.925 | -0.03 | +15.63 | +27.50 |
| O15 | -118.584 | -0.37 | +22.73 | +29.28 |
| O16 | -118.746 | -0.21 | +19.83 | +28.28 |
| O17 | -118.942 | -0.01 | +20.91 | +30.43 |
| O18 | -118.803 | -0.15 | +19.97 | +29.05 |
| O19 | -119.310 | +0.35 | +13.75 | +23.46 |
| O20 | -119.179 | +0.22 | +11.68 | +22.71 |
| O21 | -119.264 | +0.31 | +11.43 | +21.94 |
| O22 | -119.467 | +0.51 | +13.55 | +23.58 |
| O23 | -119.030 | +0.07 | +11.77 | +21.91 |
| O24 | -119.331 | +0.37 | +11.85 | +22.23 |
| O25 | -118.328 | -0.63 | +16.79 | +33.24 |
| O26 | -118.626 | -0.33 | +19.73 | +34.63 |

The Madelung potentials are Ewald sums over point charges at the other nuclei. A higher one binds electrons more tightly, but it leaves out the atom's own charge and the shapes of its neighbours, so it need not follow small shifts. Their energy, E = ½ Σ qV, is -19.07 eV per atom with the Bader charges and -53.97 with the nominal ones.

## Thermal expansion and heat capacity of polymorph S12

The phonons here are calculated in the learned interatomic potential that was used for the structure search.

A harmonic crystal doesn't expand. A real one does because its frequencies change with strain, so that straining it can lower the phonons' free energy at the cost of some elastic energy. Two routes are taken. The first expands to first order about the static structure, which gives every direction. The second finds the least of the free energy over several volumes, which also gives the bulk modulus against temperature, but it keeps the static shape of the cell at each volume. Neither includes the change of frequency that the phonons' own amplitudes bring.

### Polymorph S12

The structure (P1, 38 atoms) was taken from DFT and relaxed again in the learned potential, since phonons need a structure at rest in the forces that are used. Its volume went from 11.459 to 11.488 Å³ per atom, a change of 0.3%, and the furthest that an atom moved within the cell was 0.037 Å. The conventional cell is then a = 7.277, b = 7.366 and c = 9.807 Å, with α = 104.2°, β = 93.2° and γ = 118.9°.

The force constants come from moving each of the 38 atoms of the primitive cell by ±0.02 Å along three axes, in a supercell of 3306 atoms. On a mesh of 8×8×6 wave vectors, which avoids Γ, the frequencies reach 30.19 THz and average 12.86 THz. The lowest is 0.29 THz, so none is imaginary.

The mesh's modes are spread as follows, per atom of the crystal. Each mode is divided among the elements by their shares of its kinetic energy.

| Frequency (THz) | All | O | Al | Zn | W |
| --- | --- | --- | --- | --- | --- |
| 0.00 to 1.01 | 0.0055 | 0.0013 | 0.0003 | 0.0004 | 0.0035 |
| 1.01 to 2.01 | 0.0465 | 0.0083 | 0.0023 | 0.0048 | 0.0311 |
| 2.01 to 3.02 | 0.1464 | 0.0194 | 0.0035 | 0.0207 | 0.1028 |
| 3.02 to 4.03 | 0.1347 | 0.0179 | 0.0027 | 0.0269 | 0.0872 |
| 4.03 to 5.03 | 0.1483 | 0.0291 | 0.0035 | 0.0353 | 0.0804 |
| 5.03 to 6.04 | 0.1001 | 0.0333 | 0.0066 | 0.0242 | 0.0360 |
| 6.04 to 7.04 | 0.1476 | 0.0786 | 0.0137 | 0.0177 | 0.0377 |
| 7.04 to 8.05 | 0.1767 | 0.1309 | 0.0180 | 0.0079 | 0.0198 |
| 8.05 to 9.06 | 0.1571 | 0.1153 | 0.0259 | 0.0058 | 0.0102 |
| 9.06 to 10.06 | 0.1451 | 0.1102 | 0.0241 | 0.0040 | 0.0068 |
| 10.06 to 11.07 | 0.1556 | 0.1187 | 0.0269 | 0.0041 | 0.0059 |
| 11.07 to 12.08 | 0.1700 | 0.1329 | 0.0293 | 0.0027 | 0.0051 |
| 12.08 to 13.08 | 0.1399 | 0.1120 | 0.0227 | 0.0014 | 0.0039 |
| 13.08 to 14.09 | 0.1497 | 0.1186 | 0.0264 | 0.0005 | 0.0042 |
| 14.09 to 15.10 | 0.1495 | 0.1151 | 0.0300 | 0.0002 | 0.0042 |
| 15.10 to 16.10 | 0.1360 | 0.1086 | 0.0232 | 0.0002 | 0.0039 |
| 16.10 to 17.11 | 0.1316 | 0.1126 | 0.0159 | 0.0003 | 0.0028 |
| 17.11 to 18.12 | 0.0755 | 0.0619 | 0.0121 | 0.0001 | 0.0014 |
| 18.12 to 19.12 | 0.0836 | 0.0725 | 0.0086 | 0.0001 | 0.0023 |
| 19.12 to 20.13 | 0.0932 | 0.0824 | 0.0078 | 0.0001 | 0.0028 |
| 20.13 to 21.13 | 0.0609 | 0.0559 | 0.0030 | 0.0001 | 0.0019 |
| 21.13 to 22.14 | 0.0525 | 0.0482 | 0.0023 | 0.0001 | 0.0019 |
| 22.14 to 23.15 | 0.0339 | 0.0311 | 0.0011 | 0.0000 | 0.0016 |
| 23.15 to 24.15 | 0.0584 | 0.0540 | 0.0015 | 0.0000 | 0.0028 |
| 24.15 to 25.16 | 0.0496 | 0.0463 | 0.0010 | 0.0000 | 0.0023 |
| 25.16 to 26.17 | 0.0461 | 0.0432 | 0.0008 | 0.0000 | 0.0020 |
| 26.17 to 27.17 | 0.0626 | 0.0587 | 0.0011 | 0.0000 | 0.0028 |
| 27.17 to 28.18 | 0.0218 | 0.0206 | 0.0003 | 0.0000 | 0.0009 |
| 28.18 to 29.19 | 0.0646 | 0.0612 | 0.0005 | 0.0000 | 0.0028 |
| 29.19 to 30.19 | 0.0573 | 0.0539 | 0.0005 | 0.0001 | 0.0028 |

#### Heat capacity and entropy

With x = hν/kT, a mode adds k·x²eˣ/(eˣ − 1)² to the heat capacity, k[x/(eˣ − 1) − ln(1 − e⁻ˣ)] to the entropy, and hν/2 + kT ln(1 − e⁻ˣ) to the free energy. These are averaged over the mesh, and given per atom. The mean square frequency is 218.37 THz², which corresponds to a Debye temperature of (h/k)·√(5⟨ν²⟩/3) = 916 K.

| T (K) | Free energy (meV) | Energy (meV) | Entropy (k) | Cv (k) | Cv (J/(g K)) |
| --- | --- | --- | --- | --- | --- |
| 0 | 79.75 | 79.75 | 0.0000 | 0.0000 | 0.0000 |
| 30 | 79.72 | 79.82 | 0.0367 | 0.0988 | 0.0178 |
| 40 | 79.68 | 79.94 | 0.0758 | 0.1784 | 0.0321 |
| 50 | 79.59 | 80.13 | 0.1248 | 0.2649 | 0.0476 |
| 75 | 79.17 | 80.95 | 0.2755 | 0.4972 | 0.0894 |
| 100 | 78.39 | 82.28 | 0.4516 | 0.7394 | 0.1329 |
| 125 | 77.21 | 84.13 | 0.6423 | 0.9767 | 0.1756 |
| 150 | 75.61 | 86.47 | 0.8403 | 1.1986 | 0.2154 |
| 200 | 71.13 | 92.49 | 1.2393 | 1.5793 | 0.2839 |
| 250 | 64.95 | 99.96 | 1.6250 | 1.8755 | 0.3371 |
| 300 | 57.16 | 108.55 | 1.9878 | 2.1010 | 0.3777 |
| 350 | 47.86 | 117.99 | 2.3252 | 2.2721 | 0.4084 |
| 400 | 37.16 | 128.07 | 2.6375 | 2.4027 | 0.4319 |
| 450 | 25.17 | 138.65 | 2.9265 | 2.5034 | 0.4500 |
| 500 | 11.97 | 149.61 | 3.1945 | 2.5820 | 0.4641 |
| 600 | −17.68 | 172.38 | 3.6759 | 2.6941 | 0.4843 |
| 700 | −51.21 | 195.93 | 4.0971 | 2.7676 | 0.4975 |
| 800 | −88.15 | 220.01 | 4.4702 | 2.8181 | 0.5066 |
| 900 | −128.14 | 244.46 | 4.8043 | 2.8540 | 0.5130 |
| 1000 | −170.86 | 269.18 | 5.1064 | 2.8804 | 0.5178 |

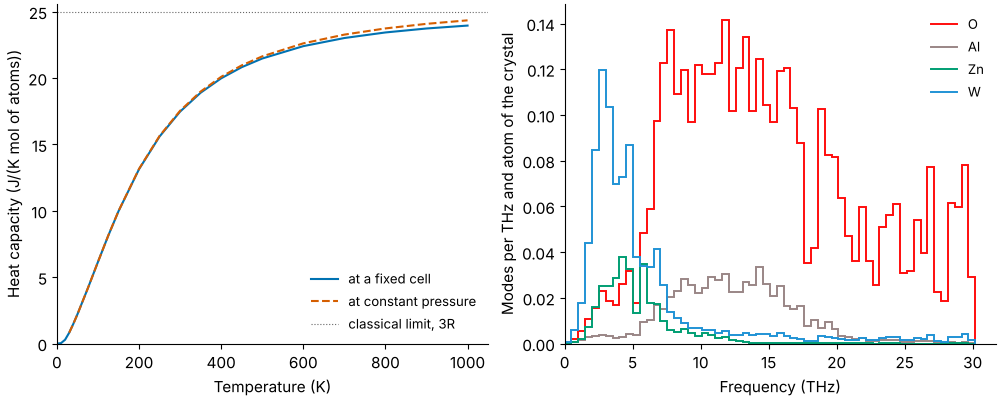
The lattice's heat capacity in S12 (left), and the density of the phonons from which it comes, divided among the elements by their shares of each mode's kinetic energy (right).

#### Stiffness

The cell was strained by ±0.6% in each of the six Voigt directions, with shears as engineering strains, and its atoms were relaxed each time. x, y and z are the Cartesian axes in which the conventional cell's unit vectors are a = (1.000, 0.000, 0.000), b = (−0.483, 0.875, 0.000), c = (−0.056, −0.311, 0.949). Stresses are in GPa, and positive in tension.

| Strain | xx | yy | zz | yz | xz | xy | Energy (meV/atom) | Largest shift (Å) |
| --- | --- | --- | --- | --- | --- | --- | --- | --- |
| +xx | 1.481 | 0.384 | 0.446 | 0.048 | −0.088 | 0.048 | 0.320 | 0.020 |
| −xx | −1.528 | −0.400 | −0.467 | −0.047 | 0.095 | −0.051 | 0.327 | 0.020 |
| +yy | 0.386 | 1.177 | 0.336 | 0.100 | −0.001 | 0.027 | 0.258 | 0.021 |
| −yy | −0.398 | −1.215 | −0.348 | −0.102 | −0.007 | −0.034 | 0.263 | 0.021 |
| +zz | 0.447 | 0.336 | 0.977 | 0.150 | −0.112 | 0.043 | 0.211 | 0.019 |
| −zz | −0.466 | −0.349 | −0.999 | −0.154 | 0.114 | −0.046 | 0.214 | 0.019 |
| +yz | 0.047 | 0.099 | 0.150 | 0.291 | 0.019 | 0.034 | 0.066 | 0.013 |
| −yz | −0.049 | −0.102 | −0.155 | −0.292 | −0.020 | −0.034 | 0.066 | 0.014 |
| +xz | −0.098 | −0.005 | −0.125 | 0.018 | 0.205 | −0.019 | 0.044 | 0.017 |
| −xz | 0.085 | −0.010 | 0.100 | −0.021 | −0.203 | 0.019 | 0.044 | 0.016 |
| +xy | 0.047 | 0.028 | 0.043 | 0.034 | −0.019 | 0.501 | 0.111 | 0.008 |
| −xy | −0.052 | −0.032 | −0.046 | −0.034 | 0.019 | −0.497 | 0.110 | 0.008 |

Each column of the stiffness is the difference between two such stresses over 0.012. So C₁₁ = (1.481 − (−1.528))/0.012 = 250.7 GPa. Making the matrix symmetric and giving it the relaxed structure's symmetry changes no entry by more than 0.1 GPa.

| C (GPa) | xx | yy | zz | yz | xz | xy |
| --- | --- | --- | --- | --- | --- | --- |
| xx | 250.7 | 65.3 | 76.1 | 8.0 | −15.2 | 8.2 |
| yy | 65.3 | 199.4 | 57.0 | 16.8 | 0.5 | 5.1 |
| zz | 76.1 | 57.0 | 164.7 | 25.4 | −18.8 | 7.4 |
| yz | 8.0 | 16.8 | 25.4 | 48.6 | 3.3 | 5.6 |
| xz | −15.2 | 0.5 | −18.8 | 3.3 | 34.0 | −3.1 |
| xy | 8.2 | 5.1 | 7.4 | 5.6 | −3.1 | 83.2 |

Its least eigenvalue is 28.0 GPa, so it resists every strain. Its inverse is the compliance S, and one over the sum of S's upper left nine entries is the static bulk modulus under even pressure, 96.0 GPa.

#### Grüneisen parameters

The force constants were calculated again in each of the twelve strained cells. A mode with eigenvector e and angular frequency ω then has γᵢ = −⟨e|∂D/∂εᵢ|e⟩/(2ω²) = −∂ln ω/∂εᵢ, where D is the dynamical matrix, and its volume parameter is the mean of γ along x, y and z. The optical modes at Γ are these. Modes within 0.005 THz share their mean. No separate long-range electric term is added to the phonons, so the splitting of longitudinal from transverse optical modes is missing at Γ and rough near it.

| Mode | THz | Mostly | γ xx | γ yy | γ zz | γ volume |
| --- | --- | --- | --- | --- | --- | --- |
| 4 | 2.13 | W 82% | 1.84 | 3.70 | −1.57 | 1.32 |
| 5 | 2.48 | W 70% | 0.13 | 0.55 | 0.31 | 0.33 |
| 6 | 2.59 | W 74% | 0.91 | 0.69 | 1.26 | 0.95 |
| 7 | 2.93 | W 75% | 1.43 | 1.12 | 1.25 | 1.26 |
| 8 | 2.97 | W 63% | 0.29 | 0.81 | 0.10 | 0.40 |
| 9 | 3.10 | W 68% | 1.09 | 0.88 | 1.22 | 1.06 |
| 10 | 3.29 | W 57% | 0.66 | 1.70 | 1.02 | 1.13 |
| 11 | 3.56 | W 72% | 1.40 | 1.47 | 1.48 | 1.45 |
| 12 | 3.82 | W 53% | 1.40 | 0.91 | 1.59 | 1.30 |
| 13 | 4.15 | Zn 41% | 0.37 | −0.28 | 0.16 | 0.08 |
| 14 | 4.34 | W 65% | 0.92 | 1.01 | 0.55 | 0.83 |
| 15 | 4.52 | W 62% | 0.49 | 0.66 | 1.01 | 0.72 |
| 16 | 4.60 | W 52% | 0.65 | 0.22 | 0.03 | 0.30 |
| 17 | 4.71 | W 56% | 0.84 | 0.69 | 0.44 | 0.66 |
| 18 | 4.87 | W 46% | 0.18 | 0.91 | 0.38 | 0.49 |
| 19 | 5.00 | W 74% | 0.85 | 0.43 | 0.23 | 0.50 |
| 20 | 5.46 | Zn 37% | 0.20 | 1.05 | 0.44 | 0.56 |
| 21 | 5.73 | O 40% | 0.41 | 0.23 | 0.29 | 0.31 |
| 22 | 5.94 | O 35% | 1.21 | 1.07 | 1.02 | 1.10 |
| 23 | 6.13 | W 38% | 0.93 | 0.43 | 0.61 | 0.65 |
| 24 | 6.33 | O 36% | 1.36 | 0.20 | 0.91 | 0.82 |
| 25 | 6.53 | O 53% | 0.49 | 0.48 | 0.36 | 0.44 |
| 26 | 6.59 | O 75% | 0.36 | 0.73 | 1.22 | 0.77 |
| 27 | 6.84 | O 69% | 0.55 | 0.67 | 0.34 | 0.52 |
| 28 | 7.02 | O 60% | 0.07 | −0.17 | 0.18 | 0.03 |
| 29 | 7.14 | O 82% | 0.42 | 0.81 | 0.20 | 0.48 |
| 30 | 7.28 | O 71% | 0.33 | 0.44 | 0.33 | 0.37 |
| 31 | 7.35 | O 48% | 0.85 | 0.72 | 0.42 | 0.66 |
| 32 | 7.53 | O 82% | 0.67 | 0.31 | 0.17 | 0.38 |
| 33 | 7.78 | O 88% | 0.90 | 0.45 | 0.40 | 0.58 |
| 34 | 7.86 | O 78% | 0.18 | 0.36 | 0.45 | 0.33 |
| 35 | 8.03 | O 85% | 1.07 | 0.85 | 0.54 | 0.82 |
| 36 | 8.26 | O 66% | 0.78 | 0.49 | 0.60 | 0.62 |
| 37 | 8.37 | O 60% | 0.62 | 0.86 | 0.41 | 0.63 |
| 38 | 8.70 | O 64% | 0.66 | 0.90 | 0.68 | 0.75 |
| 39 | 8.81 | O 75% | 1.51 | 0.53 | 1.03 | 1.02 |
| 40 | 8.90 | O 78% | 0.97 | 0.16 | 0.51 | 0.54 |
| 41 | 9.12 | O 76% | 0.57 | 0.26 | 0.23 | 0.36 |
| 42 | 9.23 | O 65% | 0.56 | 0.93 | 0.62 | 0.71 |
| 43 | 9.30 | O 86% | 0.44 | 0.69 | 0.65 | 0.59 |
| 44 | 9.69 | O 87% | 0.24 | 0.64 | 0.94 | 0.61 |
| 45 | 9.85 | O 70% | 0.61 | 0.77 | 0.57 | 0.65 |
| 46 | 10.04 | O 82% | 0.85 | 0.68 | 0.82 | 0.78 |
| 47 | 10.23 | O 62% | 0.85 | 1.04 | 0.99 | 0.96 |
| 48 | 10.30 | O 84% | 0.75 | 0.93 | 0.78 | 0.82 |
| 49 | 10.49 | O 72% | 1.29 | 0.65 | 0.72 | 0.88 |
| 50 | 10.66 | O 79% | 0.95 | 0.79 | 0.75 | 0.83 |
| 51 | 10.76 | O 84% | 0.87 | 0.35 | 0.59 | 0.60 |
| 52 | 11.13 | O 75% | 1.03 | 0.58 | 0.54 | 0.72 |
| 53 | 11.21 | O 70% | 1.29 | 0.71 | 0.72 | 0.90 |
| 54 | 11.28 | O 73% | 0.68 | 0.95 | 0.62 | 0.75 |
| 55 | 11.36 | O 88% | 0.87 | 0.88 | 0.78 | 0.84 |
| 56 | 11.48 | O 82% | 0.90 | 0.59 | 0.63 | 0.71 |
| 57 | 11.71 | O 82% | 0.80 | 0.84 | 0.65 | 0.76 |
| 58 | 11.88 | O 82% | 0.57 | 0.75 | 0.99 | 0.77 |
| 59 | 12.02 | O 72% | 1.05 | 0.69 | 0.58 | 0.77 |
| 60 | 12.13 | O 72% | 1.34 | 1.31 | 0.85 | 1.17 |
| 61 | 12.58 | O 77% | 1.55 | 0.61 | 0.76 | 0.98 |
| 62 | 12.64 | O 84% | 1.04 | 1.17 | 0.59 | 0.93 |
| 63 | 12.79 | O 85% | 0.92 | 0.74 | 0.68 | 0.78 |
| 64 | 13.00 | O 80% | 0.54 | 1.22 | 0.30 | 0.68 |
| 65 | 13.15 | O 70% | 1.19 | 1.09 | 0.74 | 1.01 |
| 66 | 13.31 | O 86% | 1.40 | 0.64 | 0.63 | 0.89 |
| 67 | 13.45 | O 88% | 1.27 | 0.68 | 0.59 | 0.85 |
| 68 | 13.76 | O 71% | 0.69 | 1.30 | 0.44 | 0.81 |
| 69 | 13.80 | O 71% | 1.01 | 1.25 | 0.49 | 0.92 |
| 70 | 14.04 | O 85% | 0.90 | 1.05 | 0.37 | 0.77 |
| 71 | 14.14 | O 84% | 0.80 | 0.79 | 0.49 | 0.69 |
| 72 | 14.35 | O 65% | 1.82 | 0.99 | 0.80 | 1.20 |
| 73 | 14.54 | O 73% | 1.07 | 1.60 | 0.49 | 1.05 |
| 74 | 14.65 | O 72% | 0.96 | 1.14 | 0.46 | 0.85 |
| 75 | 14.75 | O 81% | 1.34 | 0.99 | 0.58 | 0.97 |
| 76 | 14.85 | O 69% | 1.51 | 0.98 | 0.75 | 1.08 |
| 77 | 15.52 | O 86% | 1.01 | 0.80 | 0.43 | 0.74 |
| 78 | 15.71 | O 91% | 1.17 | 0.86 | 0.51 | 0.84 |
| 79 | 15.79 | O 75% | 1.06 | 0.68 | 0.51 | 0.75 |
| 80 | 15.97 | O 90% | 0.57 | 1.06 | 0.35 | 0.66 |
| 81 | 16.08 | O 89% | 0.77 | 1.06 | 0.56 | 0.79 |
| 82 | 16.37 | O 82% | 1.00 | 1.39 | 0.67 | 1.02 |
| 83 | 16.48 | O 90% | 1.30 | 0.66 | 0.42 | 0.79 |
| 84 | 16.72 | O 82% | 1.18 | 1.51 | 0.57 | 1.09 |
| 85 | 16.83 | O 77% | 1.14 | 0.79 | 0.53 | 0.82 |
| 86 | 16.97 | O 82% | 1.33 | 1.09 | 0.59 | 1.00 |
| 87 | 17.40 | O 87% | 1.03 | 1.37 | 0.53 | 0.98 |
| 88 | 17.86 | O 81% | 1.03 | 0.99 | 0.58 | 0.87 |
| 89 | 18.16 | O 81% | 1.01 | 1.04 | 0.45 | 0.83 |
| 90 | 18.76 | O 76% | 1.35 | 0.89 | 0.61 | 0.95 |
| 91 | 18.84 | O 93% | 0.45 | 0.36 | 0.27 | 0.36 |
| 92 | 19.06 | O 95% | 0.92 | 0.54 | 0.43 | 0.63 |
| 93 | 19.48 | O 95% | 0.79 | 0.45 | 0.34 | 0.53 |
| 94 | 19.63 | O 85% | 0.70 | 0.76 | 0.39 | 0.62 |
| 95 | 19.80 | O 89% | 1.08 | 0.39 | 0.53 | 0.67 |
| 96 | 20.24 | O 84% | 0.93 | 0.69 | 0.65 | 0.76 |
| 97 | 20.67 | O 89% | 0.68 | 0.81 | 0.53 | 0.67 |
| 98 | 20.71 | O 92% | 0.61 | 0.60 | 0.62 | 0.61 |
| 99 | 21.87 | O 93% | 0.90 | 0.54 | 0.60 | 0.68 |
| 100 | 22.31 | O 94% | 0.70 | 0.87 | 0.61 | 0.73 |
| 101 | 22.94 | O 93% | 0.95 | 0.56 | 0.61 | 0.71 |
| 102 | 23.70 | O 95% | 0.97 | 0.36 | 0.53 | 0.62 |
| 103 | 23.88 | O 93% | 0.64 | 0.69 | 0.71 | 0.68 |
| 104 | 24.22 | O 95% | 0.67 | 0.71 | 0.62 | 0.67 |
| 105 | 24.88 | O 94% | 0.67 | 0.57 | 0.71 | 0.65 |
| 106 | 25.28 | O 92% | 0.50 | 0.61 | 0.39 | 0.50 |
| 107 | 25.95 | O 94% | 0.55 | 0.46 | 0.47 | 0.49 |
| 108 | 26.77 | O 95% | 0.57 | 0.48 | 0.54 | 0.53 |
| 109 | 27.17 | O 95% | 0.50 | 0.45 | 0.50 | 0.48 |
| 110 | 27.93 | O 96% | 0.38 | 0.32 | 0.53 | 0.41 |
| 111 | 28.35 | O 96% | 0.33 | 0.35 | 0.37 | 0.35 |
| 112 | 29.17 | O 94% | 0.24 | 0.24 | 0.37 | 0.28 |
| 113 | 29.38 | O 94% | 0.44 | 0.15 | 0.45 | 0.35 |
| 114 | 29.66 | O 94% | 0.53 | 0.11 | 0.31 | 0.32 |

Over the whole mesh, with the branches numbered by frequency at each wave vector:

| Branch | Range (THz) | Mean γ | Its standard deviation | Heat capacity at 300 K (k) | Mostly |
| --- | --- | --- | --- | --- | --- |
| 1 | 0.29 to 1.96 | 0.88 | 0.81 | 0.995 | W 67% |
| 2 | 0.36 to 2.19 | 0.89 | 0.54 | 0.993 | W 67% |
| 3 | 0.60 to 2.43 | 0.80 | 0.44 | 0.991 | W 69% |
| 4 | 1.81 to 2.60 | 0.75 | 0.30 | 0.988 | W 71% |
| 5 | 2.23 to 2.72 | 0.78 | 0.30 | 0.986 | W 72% |
| 6 | 2.48 to 2.89 | 0.66 | 0.25 | 0.984 | W 69% |
| 7 | 2.75 to 2.98 | 0.73 | 0.27 | 0.983 | W 69% |
| 8 | 2.87 to 3.13 | 0.80 | 0.25 | 0.981 | W 70% |
| 9 | 3.05 to 3.25 | 0.82 | 0.24 | 0.979 | W 70% |
| 10 | 3.21 to 3.45 | 0.81 | 0.26 | 0.977 | W 67% |
| 11 | 3.38 to 3.67 | 0.84 | 0.21 | 0.974 | W 69% |
| 12 | 3.61 to 3.88 | 0.93 | 0.19 | 0.970 | W 54% |
| 13 | 3.85 to 4.23 | 0.63 | 0.32 | 0.967 | W 57% |
| 14 | 4.02 to 4.40 | 0.63 | 0.35 | 0.963 | W 55% |
| 15 | 4.20 to 4.56 | 0.49 | 0.31 | 0.960 | W 51% |
| 16 | 4.39 to 4.69 | 0.79 | 0.25 | 0.957 | W 51% |
| 17 | 4.61 to 4.82 | 0.76 | 0.22 | 0.953 | W 56% |
| 18 | 4.78 to 4.97 | 0.78 | 0.21 | 0.951 | W 55% |
| 19 | 4.84 to 5.23 | 0.49 | 0.10 | 0.947 | W 68% |
| 20 | 5.35 to 5.68 | 0.73 | 0.20 | 0.938 | W 32% |
| 21 | 5.57 to 5.79 | 0.95 | 0.23 | 0.934 | O 37% |
| 22 | 5.76 to 6.04 | 0.77 | 0.20 | 0.929 | O 39% |
| 23 | 5.98 to 6.30 | 0.80 | 0.17 | 0.923 | O 43% |
| 24 | 6.15 to 6.50 | 0.56 | 0.22 | 0.918 | O 53% |
| 25 | 6.48 to 6.67 | 0.62 | 0.18 | 0.913 | O 54% |
| 26 | 6.57 to 6.83 | 0.54 | 0.20 | 0.910 | O 55% |
| 27 | 6.71 to 7.03 | 0.47 | 0.17 | 0.906 | O 57% |
| 28 | 6.83 to 7.13 | 0.45 | 0.18 | 0.901 | O 59% |
| 29 | 7.01 to 7.32 | 0.45 | 0.19 | 0.897 | O 65% |
| 30 | 7.17 to 7.47 | 0.47 | 0.19 | 0.893 | O 73% |
| 31 | 7.32 to 7.60 | 0.39 | 0.17 | 0.889 | O 76% |
| 32 | 7.50 to 7.78 | 0.53 | 0.13 | 0.885 | O 76% |
| 33 | 7.64 to 7.89 | 0.52 | 0.13 | 0.880 | O 77% |
| 34 | 7.79 to 8.05 | 0.54 | 0.13 | 0.877 | O 77% |
| 35 | 7.89 to 8.23 | 0.56 | 0.13 | 0.872 | O 78% |
| 36 | 8.08 to 8.38 | 0.56 | 0.11 | 0.868 | O 75% |
| 37 | 8.25 to 8.55 | 0.67 | 0.12 | 0.862 | O 72% |
| 38 | 8.47 to 8.73 | 0.64 | 0.12 | 0.856 | O 71% |
| 39 | 8.65 to 8.86 | 0.74 | 0.13 | 0.851 | O 74% |
| 40 | 8.81 to 9.08 | 0.60 | 0.14 | 0.846 | O 74% |
| 41 | 8.93 to 9.22 | 0.58 | 0.14 | 0.841 | O 73% |
| 42 | 9.13 to 9.41 | 0.68 | 0.16 | 0.836 | O 72% |
| 43 | 9.23 to 9.64 | 0.67 | 0.18 | 0.830 | O 72% |
| 44 | 9.52 to 9.78 | 0.51 | 0.11 | 0.823 | O 79% |
| 45 | 9.72 to 9.95 | 0.57 | 0.14 | 0.818 | O 79% |
| 46 | 9.87 to 10.15 | 0.64 | 0.13 | 0.811 | O 80% |
| 47 | 9.98 to 10.31 | 0.72 | 0.14 | 0.807 | O 77% |
| 48 | 10.18 to 10.48 | 0.80 | 0.11 | 0.801 | O 78% |
| 49 | 10.38 to 10.63 | 0.77 | 0.10 | 0.794 | O 77% |
| 50 | 10.58 to 10.86 | 0.81 | 0.12 | 0.788 | O 76% |
| 51 | 10.78 to 11.01 | 0.85 | 0.11 | 0.782 | O 75% |
| 52 | 10.93 to 11.18 | 0.85 | 0.14 | 0.776 | O 75% |
| 53 | 11.08 to 11.39 | 0.78 | 0.14 | 0.770 | O 77% |
| 54 | 11.24 to 11.52 | 0.83 | 0.13 | 0.765 | O 79% |
| 55 | 11.40 to 11.65 | 0.78 | 0.11 | 0.759 | O 79% |
| 56 | 11.49 to 11.76 | 0.79 | 0.10 | 0.755 | O 81% |
| 57 | 11.68 to 11.96 | 0.82 | 0.12 | 0.749 | O 79% |
| 58 | 11.85 to 12.10 | 0.88 | 0.13 | 0.743 | O 77% |
| 59 | 12.01 to 12.24 | 0.93 | 0.11 | 0.738 | O 73% |
| 60 | 12.15 to 12.47 | 0.83 | 0.10 | 0.731 | O 80% |
| 61 | 12.36 to 12.66 | 0.84 | 0.07 | 0.723 | O 81% |
| 62 | 12.56 to 12.88 | 0.84 | 0.08 | 0.717 | O 79% |
| 63 | 12.66 to 12.98 | 0.84 | 0.09 | 0.711 | O 83% |
| 64 | 12.92 to 13.18 | 0.83 | 0.10 | 0.704 | O 82% |
| 65 | 13.10 to 13.40 | 0.89 | 0.11 | 0.697 | O 77% |
| 66 | 13.31 to 13.53 | 0.93 | 0.09 | 0.691 | O 81% |
| 67 | 13.45 to 13.70 | 0.86 | 0.09 | 0.686 | O 83% |
| 68 | 13.60 to 13.95 | 0.93 | 0.08 | 0.678 | O 78% |
| 69 | 13.82 to 14.11 | 0.89 | 0.07 | 0.671 | O 77% |
| 70 | 14.00 to 14.29 | 0.86 | 0.09 | 0.665 | O 76% |
| 71 | 14.14 to 14.45 | 0.86 | 0.11 | 0.659 | O 77% |
| 72 | 14.32 to 14.57 | 0.96 | 0.09 | 0.652 | O 76% |
| 73 | 14.44 to 14.79 | 0.92 | 0.09 | 0.646 | O 78% |
| 74 | 14.64 to 15.00 | 0.89 | 0.08 | 0.639 | O 77% |
| 75 | 14.73 to 15.26 | 0.93 | 0.09 | 0.632 | O 79% |
| 76 | 14.91 to 15.38 | 1.01 | 0.07 | 0.625 | O 78% |
| 77 | 15.36 to 15.64 | 0.88 | 0.10 | 0.615 | O 81% |
| 78 | 15.51 to 15.75 | 0.83 | 0.06 | 0.608 | O 81% |
| 79 | 15.69 to 15.95 | 0.85 | 0.07 | 0.603 | O 78% |
| 80 | 15.90 to 16.08 | 0.82 | 0.08 | 0.596 | O 80% |
| 81 | 16.03 to 16.29 | 0.80 | 0.05 | 0.588 | O 87% |
| 82 | 16.24 to 16.51 | 0.85 | 0.08 | 0.581 | O 86% |
| 83 | 16.37 to 16.68 | 0.89 | 0.07 | 0.576 | O 85% |
| 84 | 16.60 to 16.85 | 0.87 | 0.08 | 0.569 | O 86% |
| 85 | 16.80 to 17.18 | 0.90 | 0.05 | 0.558 | O 84% |
| 86 | 16.96 to 17.26 | 0.92 | 0.06 | 0.553 | O 83% |
| 87 | 17.26 to 17.67 | 0.88 | 0.08 | 0.543 | O 83% |
| 88 | 17.49 to 18.15 | 0.89 | 0.05 | 0.531 | O 80% |
| 89 | 18.07 to 18.50 | 0.80 | 0.06 | 0.513 | O 78% |
| 90 | 18.53 to 18.96 | 0.61 | 0.17 | 0.494 | O 91% |
| 91 | 18.88 to 19.13 | 0.58 | 0.14 | 0.488 | O 90% |
| 92 | 18.99 to 19.33 | 0.65 | 0.07 | 0.481 | O 87% |
| 93 | 19.31 to 19.66 | 0.64 | 0.07 | 0.471 | O 87% |
| 94 | 19.64 to 20.05 | 0.67 | 0.06 | 0.460 | O 89% |
| 95 | 19.83 to 20.34 | 0.68 | 0.06 | 0.452 | O 92% |
| 96 | 20.22 to 20.63 | 0.66 | 0.05 | 0.440 | O 92% |
| 97 | 20.56 to 21.31 | 0.67 | 0.04 | 0.426 | O 91% |
| 98 | 20.85 to 21.76 | 0.70 | 0.05 | 0.406 | O 91% |
| 99 | 21.70 to 22.09 | 0.67 | 0.03 | 0.393 | O 92% |
| 100 | 22.11 to 22.96 | 0.66 | 0.04 | 0.374 | O 92% |
| 101 | 22.93 to 23.51 | 0.66 | 0.04 | 0.354 | O 92% |
| 102 | 23.32 to 23.93 | 0.64 | 0.03 | 0.340 | O 93% |
| 103 | 23.82 to 24.49 | 0.65 | 0.02 | 0.328 | O 93% |
| 104 | 24.21 to 24.85 | 0.63 | 0.03 | 0.317 | O 93% |
| 105 | 24.90 to 25.51 | 0.60 | 0.04 | 0.300 | O 94% |
| 106 | 25.30 to 26.10 | 0.57 | 0.04 | 0.281 | O 94% |
| 107 | 25.96 to 26.71 | 0.52 | 0.06 | 0.271 | O 93% |
| 108 | 26.70 to 27.12 | 0.47 | 0.05 | 0.259 | O 94% |
| 109 | 26.97 to 27.59 | 0.50 | 0.03 | 0.251 | O 95% |
| 110 | 27.91 to 28.69 | 0.40 | 0.01 | 0.227 | O 95% |
| 111 | 28.35 to 28.93 | 0.36 | 0.01 | 0.220 | O 95% |
| 112 | 28.87 to 29.29 | 0.30 | 0.02 | 0.211 | O 95% |
| 113 | 29.18 to 29.64 | 0.33 | 0.02 | 0.205 | O 94% |
| 114 | 29.59 to 30.19 | 0.30 | 0.01 | 0.198 | O 94% |

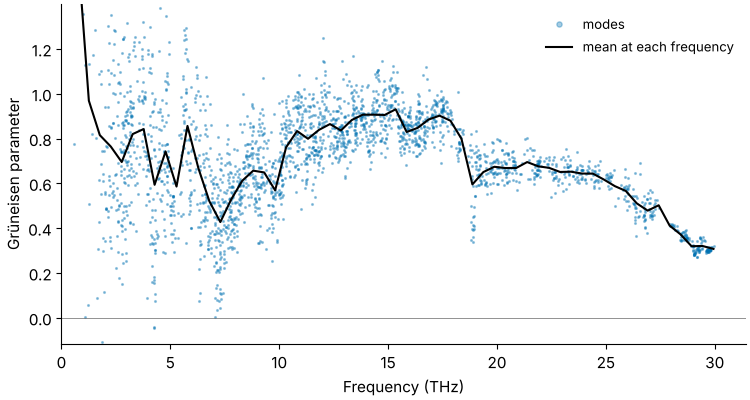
The volume Grüneisen parameters of 2,500 modes of S12 picked at random from the mesh, of which 16 lie outside the plot. A positive one softens as the crystal swells. Modes with a negative one hold 0.2% of the heat capacity at 300 K.

#### Expansion to first order

Warming at a fixed cell builds up a thermal pressure, positive in compression, whose slope with temperature is Σ c·γᵢ/V over the modes, where c is a mode's heat capacity. Letting the cell yield turns that into α = S·Σ c·γ/V. At 300 K, Cv = 2.1010 k per atom and V = 11.488 Å³ per atom, so Cv/V = 2.5250 MPa/K.

| Direction | γ, weighted by heat capacity | Thermal pressure's slope (MPa/K) | α (10⁻⁶/K) |
| --- | --- | --- | --- |
| xx | 0.835 | 2.108 | 5.34 |
| yy | 0.783 | 1.978 | 7.27 |
| zz | 0.564 | 1.425 | 3.25 |
| yz | 0.096 | 0.242 | 0.38 |
| xz | −0.106 | −0.266 | −3.97 |
| xy | −0.016 | −0.041 | −1.93 |

The first three add up to a volume coefficient of 15.9×10⁻⁶/K, and the shears are engineering strains. The tensor's principal values are 2.0, 5.9, 7.9×10⁻⁶/K. Zero-point motion alone swells the static cell by 0.66% in volume. The heat capacity at constant pressure adds T·V·α·C·α, which is 0.0079 k per atom at 300 K.

| T (K) | γ = αBV/Cv | α along a (10⁻⁶/K) | along b | along c | α volume | Volume over the static one (%) | Cp (J/(K mol of atoms)) |
| --- | --- | --- | --- | --- | --- | --- | --- |
| 30 | 0.566 | 0.24 | 0.77 | −0.27 | 0.70 | 0.660 | 0.821 |
| 40 | 0.588 | 0.43 | 1.19 | −0.23 | 1.31 | 0.661 | 1.483 |
| 50 | 0.597 | 0.63 | 1.55 | −0.08 | 1.98 | 0.663 | 2.202 |
| 75 | 0.595 | 1.13 | 2.35 | 0.46 | 3.70 | 0.670 | 4.135 |
| 100 | 0.591 | 1.67 | 3.11 | 1.03 | 5.47 | 0.682 | 6.150 |
| 125 | 0.593 | 2.25 | 3.88 | 1.55 | 7.25 | 0.698 | 8.126 |
| 150 | 0.596 | 2.84 | 4.63 | 2.01 | 8.95 | 0.718 | 9.976 |
| 200 | 0.602 | 3.89 | 5.92 | 2.76 | 11.90 | 0.770 | 13.156 |
| 250 | 0.603 | 4.72 | 6.91 | 3.30 | 14.17 | 0.836 | 15.637 |
| 300 | 0.603 | 5.34 | 7.64 | 3.71 | 15.86 | 0.911 | 17.534 |
| 350 | 0.601 | 5.80 | 8.17 | 4.01 | 17.11 | 0.994 | 18.980 |
| 400 | 0.600 | 6.14 | 8.57 | 4.24 | 18.06 | 1.082 | 20.090 |
| 450 | 0.599 | 6.41 | 8.88 | 4.41 | 18.78 | 1.174 | 20.951 |
| 500 | 0.598 | 6.61 | 9.11 | 4.55 | 19.33 | 1.269 | 21.630 |
| 600 | 0.596 | 6.89 | 9.43 | 4.75 | 20.11 | 1.467 | 22.610 |
| 700 | 0.595 | 7.08 | 9.64 | 4.87 | 20.62 | 1.670 | 23.269 |
| 800 | 0.594 | 7.20 | 9.78 | 4.96 | 20.97 | 1.878 | 23.735 |
| 900 | 0.593 | 7.29 | 9.88 | 5.02 | 21.21 | 2.089 | 24.079 |
| 1000 | 0.593 | 7.36 | 9.95 | 5.07 | 21.39 | 2.302 | 24.344 |

Under 30 K the mesh is too coarse for the few modes that count.

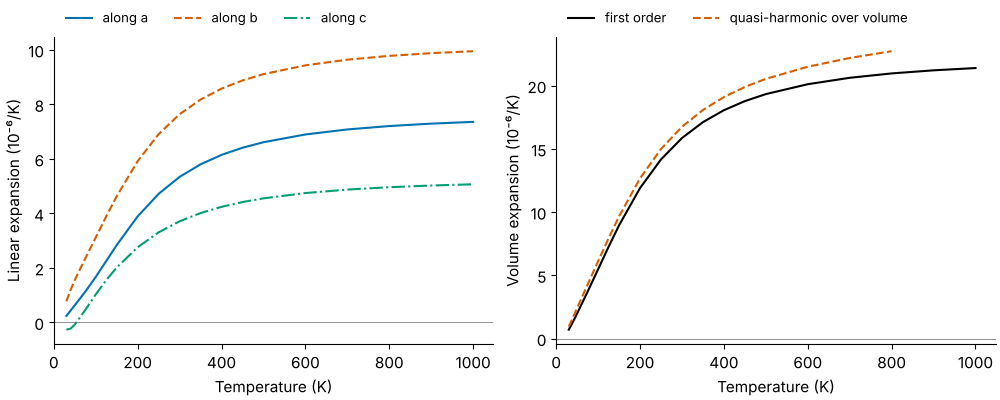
The coefficients of thermal expansion of S12, along the conventional cell's axes to first order (left) and of its volume (right). The quasi-harmonic curve ends where its least free energy leaves the volumes in the fit, or at 1,000 K.

#### The quasi-harmonic approximation over volume

At each of these volumes the cell's shape and the atoms were relaxed in the static potential, and the phonons were calculated again. Energies are in meV per atom, the static one being measured from the static minimum.

| Change (%) | Volume (Å³/atom) | Static energy | Static pressure (GPa) | Lowest mode (THz) | Mean (THz) | Phonons' free energy at 0 K | 300 K | 600 K | 900 K | In the fit |
| --- | --- | --- | --- | --- | --- | --- | --- | --- | --- | --- |
| −3.5 | 11.086 | 4.50 | 3.696 | 0.30 | 13.125 | 81.42 | 59.43 | −14.06 | −123.00 | yes |
| −2.0 | 11.258 | 1.43 | 2.029 | 0.30 | 13.006 | 80.68 | 58.44 | −15.63 | −125.23 | yes |
| −1.0 | 11.373 | 0.35 | 0.987 | 0.29 | 12.930 | 80.21 | 57.79 | −16.66 | −126.69 | yes |
| 0.0 | 11.488 | 0.00 | 0.000 | 0.29 | 12.855 | 79.75 | 57.16 | −17.68 | −128.14 | yes |
| 1.0 | 11.603 | 0.34 | −0.930 | 0.29 | 12.784 | 79.30 | 56.54 | −18.68 | −129.57 | yes |
| 2.0 | 11.718 | 1.32 | −1.785 | 0.28 | 12.716 | 78.88 | 55.93 | −19.69 | −131.02 | yes |
| 3.5 | 11.890 | 1.61 | −0.081 | 0.25 | 12.880 | 79.90 | 56.87 | −18.46 | −129.38 | no |
| 5.0 | 12.063 | 2.29 | −1.193 | 0.25 | 12.788 | 79.33 | 56.13 | −19.64 | −131.05 | no |
| 7.0 | 12.292 | 5.06 | −2.661 | 0.25 | 12.661 | 78.54 | 55.11 | −21.26 | −133.36 | no |
| 9.5 | 12.580 | 11.40 | −4.392 | 0.24 | 12.497 | 77.52 | 53.73 | −23.50 | −136.55 | no |

Modes that are imaginary or under 0.1 THz are left out of the sums, and take their entropy with them. So the fit uses the longest run of volumes round the static one in which a real lowest mode keeps a third of its frequency, the share that is left out changes by under 0.05%, the cell relaxed, and the results lie on smooth curves.

The static energy is fitted by a third-order Birch–Murnaghan curve, which gives the calculated pressures within 0.02 GPa, and the phonons' free energy by a parabola, which misses it at 300 K by at most 0.002 meV per atom. Their sum F is least at the equilibrium volume. There B = V·∂²F/∂V², α = (∂s/∂V)/B with s the entropy, and Cp = Cv + T·V·B·α².

| T (K) | Volume (Å³/atom) | B (GPa) | α volume (10⁻⁶/K) | The same to first order | Cp (J/(K mol of atoms)) |
| --- | --- | --- | --- | --- | --- |
| 0 | 11.5636 | 94.8 | 0.0 | 0.0 | 0.000 |
| 50 | 11.5641 | 94.7 | 2.4 | 2.0 | 2.219 |
| 75 | 11.5651 | 94.6 | 4.3 | 3.7 | 4.158 |
| 100 | 11.5666 | 94.5 | 6.1 | 5.5 | 6.182 |
| 125 | 11.5687 | 94.3 | 7.9 | 7.3 | 8.166 |
| 150 | 11.5712 | 94.2 | 9.7 | 9.0 | 10.021 |
| 200 | 11.5777 | 93.8 | 12.7 | 11.9 | 13.204 |
| 250 | 11.5858 | 93.4 | 15.0 | 14.2 | 15.684 |
| 300 | 11.5949 | 93.0 | 16.7 | 15.9 | 17.575 |
| 350 | 11.6050 | 92.5 | 18.1 | 17.1 | 19.014 |
| 400 | 11.6159 | 92.1 | 19.1 | 18.1 | 20.117 |
| 450 | 11.6273 | 91.7 | 19.9 | 18.8 | 20.972 |
| 500 | 11.6390 | 91.2 | 20.5 | 19.3 | 21.644 |
| 600 | 11.6635 | 90.4 | 21.5 | 20.1 | 22.612 |
| 700 | 11.6891 | 89.5 | 22.2 | 20.6 | 23.260 |
| 800 | 11.7153 | 88.6 | 22.7 | 21.0 | 23.718 |

By 900 K the least free energy has left the volumes in the fit, and no value is given.

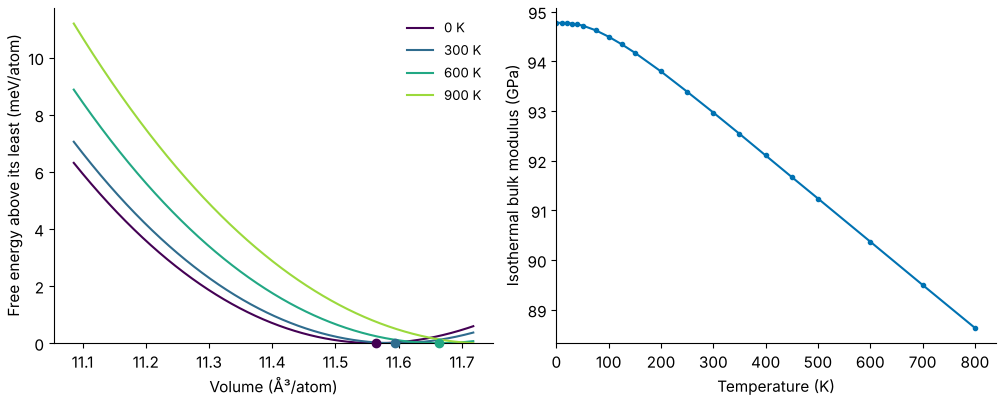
The fitted quasi-harmonic free energy of S12 against volume, each curve measured from its own lowest value, with a dot on each minimum that lies inside the range (left). The bulk modulus is the curvature at the minimum (right).

#### Error bars

The first-order calculation was repeated with a supercell of 1634 atoms, a mesh of 6×6×4 and strains of ±1.0%. Its lowest mode is 0.32 THz. At 300 K the two runs give the following.

| Run | α along a (10⁻⁶/K) | along b | along c | α volume | γ = αBV/Cv | Static B (GPa) | Cp (J/(K mol of atoms)) | Entropy (J/(K mol of atoms)) |
| --- | --- | --- | --- | --- | --- | --- | --- | --- |
| Main | 5.34 | 7.64 | 3.71 | 15.86 | 0.60 | 95.95 | 17.53 | 16.53 |
| Repeated | 5.36 | 7.61 | 3.77 | 15.93 | 0.61 | 95.93 | 17.53 | 16.53 |

The fit over volume was repeated without an outer volume.

| Fit | B (GPa) | α volume (10⁻⁶/K) |
| --- | --- | --- |
| All volumes | 92.97 | 16.74 |
| Without the smallest | 92.52 | 16.93 |
| Without the largest | 93.79 | 16.27 |

| Value | Source | Arithmetic | Change |
| --- | --- | --- | --- |
| Volume expansion, first order (10⁻⁶/K) | supercell, mesh and strain | 15.93 − 15.86 | 0.07 |
| Volume expansion, first order (10⁻⁶/K) | the two theories | 16.74 − 15.86 | 0.88 |
| Volume expansion, quasi-harmonic over volume (10⁻⁶/K) | the two theories | 15.86 − 16.74 | −0.88 |
| Volume expansion, quasi-harmonic over volume (10⁻⁶/K) | the fit's range | 16.27 − 16.74 | −0.47 |
| Grüneisen parameter, αBV/Cv | supercell, mesh and strain | 0.61 − 0.60 | 0.01 |
| Grüneisen parameter, αBV/Cv | the two theories | 0.88 × 0.0380, which is BV/Cv in 10⁶ K | 0.03 |
| Cp (J/(K mol of atoms)) | supercell, mesh and strain | 17.53 − 17.53 | 0.00 |
| Cp (J/(K mol of atoms)) | the expansion's bar | 2 × 0.88/15.86 × 0.07, which is Cp − Cv | 0.01 |
| Vibrational entropy (J/(K mol of atoms)) | supercell, mesh and strain | 16.53 − 16.53 | 0.00 |
| Static bulk modulus (GPa) | supercell, mesh and strain | 95.93 − 95.95 | −0.02 |
| Bulk modulus, quasi-harmonic over volume (GPa) | the fit's range | 93.79 − 92.97 | 0.82 |

A value's bar is the root of the sum of the squares of its changes, and at least one in the last place that is printed.

### The polymorph's values

| At 300 K | Value | Error bar | The bar covers |
| --- | --- | --- | --- |
| Volume expansion, first order (10⁻⁶/K) | 15.9 | ±0.9 | supercell, mesh and strain; the two theories |
| Volume expansion, quasi-harmonic over volume (10⁻⁶/K) | 16.7 | ±1.0 | the two theories; the fit's range |
| Grüneisen parameter, αBV/Cv | 0.60 | ±0.03 | supercell, mesh and strain; the two theories |
| Cp (J/(K mol of atoms)) | 17.53 | ±0.01 | supercell, mesh and strain; the expansion's bar |
| Vibrational entropy (J/(K mol of atoms)) | 16.53 | ±0.01 | supercell, mesh and strain |
| Static bulk modulus (GPa) | 96.0 | ±0.1 | supercell, mesh and strain |
| Bulk modulus, quasi-harmonic over volume (GPa) | 93.0 | ±0.8 | the fit's range |
| Cp (J/(g K)) | 0.379 | ±0.001 | supercell, mesh and strain; the expansion's bar |
| Debye temperature of the hot limit, from the mean square frequency (K) | 916 | not calculated | nothing |

The linear expansion of S12 at 300 K, to first order and in 10⁻⁶/K, is:

| Run | Along a | Along b | Along c | Least principal value | Middle | Greatest |
| --- | --- | --- | --- | --- | --- | --- |
| Main | 5.3 | 7.6 | 3.7 | 2.0 | 5.9 | 7.9 |
| Repeated with other settings | 5.4 | 7.6 | 3.8 | 2.2 | 5.9 | 7.9 |

No bar covers anharmonicity beyond the quasi-harmonic level or the functional's error. No separate long-range electric term is added to the phonons, so the splitting of longitudinal from transverse optical modes is missing at Γ and rough near it. Values above room temperature assume that the phase survives.

## Thermal conductivity of the lattice of polymorph S12

The phonons here are calculated in the learned interatomic potential that was used for the structure search.

Phonons carry heat in two ways. Each mode travels as a particle until it is scattered, which gives κ = Σ c·v·v·τ/V from its heat capacity c, group velocity v and lifetime τ. Where branches lie closer together than their widths, heat also passes between them like a wave. That second part, the coherence, comes from the terms of the Green–Kubo formula that join two different branches at one wave vector, each weighted by a Lorentzian of their difference in frequency with the sum of their widths. It is negligible in simple crystals, but its share grows with temperature, and it can dominate in large or soft cells. Both need the modes' widths, and so the cubic part of the energy.

### Polymorph S12

The structure (38 atoms in the primitive cell) is at rest in the potential, and its harmonic constants come from a supercell of 3306 atoms.

#### How anharmonic it is

Six supercells were drawn at each temperature from the harmonic phonons' own distribution of displacements, with zero-point motion and without modes under 0.3 THz. The measure is the rms of the force that the harmonic constants miss, over the rms of the whole force. The test's supercell is smaller than the phonons', and has harmonic constants of its own. Perturbation theory is taken here to be rough where that passes 0.4.

| T (K) | All atoms | O | Al | Zn | W |
| --- | --- | --- | --- | --- | --- |
| 100 | 0.172 | 0.161 | 0.201 | 0.258 | 0.181 |
| 300 | 0.221 | 0.204 | 0.275 | 0.291 | 0.229 |
| 600 | 0.299 | 0.279 | 0.325 | 0.365 | 0.320 |

#### Third-order force constants

Each atom of the primitive cell was moved by ±0.03 Å along each axis, together with each atom within 5.00 Å of it, in a supercell of 152 atoms. That took 65,880 supercells. From the force F on a third atom, Φ = −[F(+,+) − F(+,−) − F(−,+) + F(−,−)]/(4h²), where h is the step. The constants were kept for the 43,238 ordered sets of three atoms, the first in the primitive cell, that all lie within that range of one another. They should not depend on the order of the three, and averaging over the orders changed them by 0.27%. They should also sum to zero over any one atom, since moving the whole crystal costs nothing. The cut-off breaks that rule slightly, and restoring it changed them by 1.36%.

#### Widths

A mode decays into two others, or merges with one, at a rate given by the golden rule, and its width is that rate over 2π. The sum runs over a mesh of 144 wave vectors, of which 76 are distinct, with tetrahedra for the conservation of energy. Natural isotopes add a width that doesn't depend on temperature. Widths here are full widths in THz, and a lifetime is τ = 1/(2π × width). These are the optical modes at Γ. The rule fails for a mode that is wider than its frequency, and overstates the isotopes' width in a flat branch. No separate long-range electric term is added to the phonons, so the splitting of longitudinal from transverse optical modes is missing at Γ and rough near it.

| Mode | THz | Width at 100 K | 300 K | 600 K | From isotopes | Lifetime at 300 K (ps) |
| --- | --- | --- | --- | --- | --- | --- |
| 4 | 2.13 | 0.0144 | 0.0826 | 0.1893 | 0.0003 | 1.92 |
| 5 | 2.48 | 0.0037 | 0.0254 | 0.0594 | 0.0003 | 6.19 |
| 6 | 2.59 | 0.0074 | 0.0408 | 0.0917 | 0.0002 | 3.88 |
| 7 | 2.93 | 0.0099 | 0.0511 | 0.1143 | 0.0002 | 3.10 |
| 8 | 2.97 | 0.0063 | 0.0377 | 0.0872 | 0.0016 | 4.05 |
| 9 | 3.10 | 0.0094 | 0.0518 | 0.1164 | 0.0004 | 3.05 |
| 10 | 3.29 | 0.0116 | 0.0597 | 0.1326 | 0.0027 | 2.55 |
| 11 | 3.56 | 0.0105 | 0.0597 | 0.1364 | 0.0012 | 2.62 |
| 12 | 3.82 | 0.0142 | 0.0694 | 0.1524 | 0.0032 | 2.19 |
| 13 | 4.15 | 0.0123 | 0.0635 | 0.1395 | 0.0025 | 2.41 |
| 14 | 4.34 | 0.0177 | 0.0732 | 0.1581 | 0.0009 | 2.15 |
| 15 | 4.52 | 0.0152 | 0.0678 | 0.1473 | 0.0008 | 2.32 |
| 16 | 4.60 | 0.0146 | 0.0672 | 0.1467 | 0.0017 | 2.31 |
| 17 | 4.71 | 0.0182 | 0.0832 | 0.1811 | 0.0024 | 1.86 |
| 18 | 4.87 | 0.0291 | 0.1174 | 0.2488 | 0.0033 | 1.32 |
| 19 | 5.00 | 0.0159 | 0.0698 | 0.1526 | 0.0007 | 2.26 |
| 20 | 5.46 | 0.0217 | 0.0993 | 0.2185 | 0.0067 | 1.50 |
| 21 | 5.73 | 0.0259 | 0.1072 | 0.2300 | 0.0014 | 1.47 |
| 22 | 5.94 | 0.0228 | 0.1009 | 0.2210 | 0.0051 | 1.50 |
| 23 | 6.13 | 0.0181 | 0.0919 | 0.2043 | 0.0011 | 1.71 |
| 24 | 6.33 | 0.0314 | 0.1271 | 0.2736 | 0.0042 | 1.21 |
| 25 | 6.53 | 0.0310 | 0.1237 | 0.2672 | 0.0011 | 1.27 |
| 26 | 6.59 | 0.0369 | 0.1467 | 0.3165 | 0.0010 | 1.08 |
| 27 | 6.84 | 0.0278 | 0.1362 | 0.3071 | 0.0011 | 1.16 |
| 28 | 7.02 | 0.0516 | 0.1836 | 0.3872 | 0.0011 | 0.862 |
| 29 | 7.14 | 0.0290 | 0.1295 | 0.2870 | 0.0006 | 1.22 |
| 30 | 7.28 | 0.0275 | 0.1111 | 0.2410 | 0.0008 | 1.42 |
| 31 | 7.35 | 0.0380 | 0.1487 | 0.3187 | 0.0004 | 1.07 |
| 32 | 7.53 | 0.0213 | 0.1007 | 0.2230 | 0.0003 | 1.58 |
| 33 | 7.78 | 0.0200 | 0.0846 | 0.1854 | 0.0014 | 1.85 |
| 34 | 7.86 | 0.0491 | 0.1837 | 0.3937 | 0.0007 | 0.863 |
| 35 | 8.03 | 0.0412 | 0.1515 | 0.3217 | 0.0007 | 1.05 |
| 36 | 8.26 | 0.0328 | 0.1276 | 0.2755 | 0.0006 | 1.24 |
| 37 | 8.37 | 0.0360 | 0.1534 | 0.3334 | 0.0003 | 1.04 |
| 38 | 8.70 | 0.0386 | 0.1601 | 0.3514 | 0.0006 | 0.990 |
| 39 | 8.81 | 0.0522 | 0.1875 | 0.3983 | 0.0009 | 0.845 |
| 40 | 8.90 | 0.0348 | 0.1270 | 0.2711 | 0.0011 | 1.24 |
| 41 | 9.12 | 0.0300 | 0.1104 | 0.2369 | 0.0009 | 1.43 |
| 42 | 9.23 | 0.0446 | 0.1525 | 0.3231 | 0.0008 | 1.04 |
| 43 | 9.30 | 0.0581 | 0.1919 | 0.4050 | 0.0011 | 0.825 |
| 44 | 9.69 | 0.0579 | 0.1774 | 0.3716 | 0.0020 | 0.887 |
| 45 | 9.85 | 0.0550 | 0.1876 | 0.3995 | 0.0008 | 0.845 |
| 46 | 10.04 | 0.0579 | 0.1939 | 0.4105 | 0.0013 | 0.816 |
| 47 | 10.23 | 0.0553 | 0.1884 | 0.3997 | 0.0006 | 0.842 |
| 48 | 10.30 | 0.0800 | 0.2389 | 0.4951 | 0.0011 | 0.663 |
| 49 | 10.49 | 0.0555 | 0.1860 | 0.3942 | 0.0009 | 0.852 |
| 50 | 10.66 | 0.0541 | 0.1854 | 0.3938 | 0.0009 | 0.854 |
| 51 | 10.76 | 0.0472 | 0.1542 | 0.3246 | 0.0003 | 1.03 |
| 52 | 11.13 | 0.0618 | 0.1956 | 0.4111 | 0.0001 | 0.813 |
| 53 | 11.21 | 0.0550 | 0.1812 | 0.3820 | 0.0012 | 0.873 |
| 54 | 11.28 | 0.0722 | 0.2549 | 0.5485 | 0.0003 | 0.624 |
| 55 | 11.36 | 0.0640 | 0.1958 | 0.4079 | 0.0013 | 0.807 |
| 56 | 11.48 | 0.0636 | 0.2058 | 0.4357 | 0.0005 | 0.771 |
| 57 | 11.71 | 0.1176 | 0.3823 | 0.8036 | 0.0002 | 0.416 |
| 58 | 11.88 | 0.0905 | 0.2442 | 0.5058 | 0.0014 | 0.648 |
| 59 | 12.02 | 0.0780 | 0.2677 | 0.5700 | 0.0004 | 0.594 |
| 60 | 12.13 | 0.0934 | 0.3095 | 0.6648 | 0.0006 | 0.513 |
| 61 | 12.58 | 0.0844 | 0.2880 | 0.6190 | 0.0014 | 0.550 |
| 62 | 12.64 | 0.0779 | 0.2626 | 0.5649 | 0.0011 | 0.604 |
| 63 | 12.79 | 0.1057 | 0.3323 | 0.7082 | 0.0013 | 0.477 |
| 64 | 13.00 | 0.1080 | 0.3462 | 0.7350 | 0.0007 | 0.459 |
| 65 | 13.15 | 0.1026 | 0.3423 | 0.7283 | 0.0003 | 0.465 |
| 66 | 13.31 | 0.0985 | 0.2838 | 0.5977 | 0.0006 | 0.560 |
| 67 | 13.45 | 0.1187 | 0.3711 | 0.7812 | 0.0014 | 0.427 |
| 68 | 13.76 | 0.1133 | 0.3377 | 0.7091 | 0.0014 | 0.469 |
| 69 | 13.80 | 0.0980 | 0.2965 | 0.6272 | 0.0009 | 0.535 |
| 70 | 14.04 | 0.1113 | 0.3346 | 0.7025 | 0.0004 | 0.475 |
| 71 | 14.14 | 0.0675 | 0.2070 | 0.4398 | 0.0015 | 0.763 |
| 72 | 14.35 | 0.1346 | 0.3836 | 0.8063 | 0.0004 | 0.414 |
| 73 | 14.54 | 0.1194 | 0.3331 | 0.6946 | 0.0017 | 0.475 |
| 74 | 14.65 | 0.1532 | 0.4323 | 0.8867 | 0.0011 | 0.367 |
| 75 | 14.75 | 0.1467 | 0.3998 | 0.8315 | 0.0011 | 0.397 |
| 76 | 14.85 | 0.1622 | 0.4376 | 0.9218 | 0.0016 | 0.362 |
| 77 | 15.52 | 0.1494 | 0.3873 | 0.7839 | 0.0017 | 0.409 |
| 78 | 15.71 | 0.1920 | 0.4648 | 0.9241 | 0.0030 | 0.340 |
| 79 | 15.79 | 0.2108 | 0.5250 | 1.0544 | 0.0010 | 0.303 |
| 80 | 15.97 | 0.1935 | 0.4785 | 0.9537 | 0.0025 | 0.331 |
| 81 | 16.08 | 0.2086 | 0.5059 | 1.0052 | 0.0011 | 0.314 |
| 82 | 16.37 | 0.1963 | 0.4670 | 0.9253 | 0.0033 | 0.338 |
| 83 | 16.48 | 0.1508 | 0.3776 | 0.7562 | 0.0016 | 0.420 |
| 84 | 16.72 | 0.2115 | 0.5433 | 1.0870 | 0.0029 | 0.291 |
| 85 | 16.83 | 0.2121 | 0.5323 | 1.0564 | 0.0006 | 0.299 |
| 86 | 16.97 | 0.2379 | 0.5742 | 1.1354 | 0.0011 | 0.277 |
| 87 | 17.40 | 0.2311 | 0.5402 | 1.0609 | 0.0025 | 0.293 |
| 88 | 17.86 | 0.2384 | 0.5264 | 1.0196 | 0.0008 | 0.302 |
| 89 | 18.16 | 0.2424 | 0.5274 | 1.0156 | 0.0006 | 0.301 |
| 90 | 18.76 | 0.2720 | 0.5761 | 1.1035 | 0.0014 | 0.276 |
| 91 | 18.84 | 0.3287 | 0.7045 | 1.3513 | 0.0062 | 0.224 |
| 92 | 19.06 | 0.2766 | 0.5999 | 1.1527 | 0.0045 | 0.263 |
| 93 | 19.48 | 0.2334 | 0.4936 | 0.9450 | 0.0081 | 0.317 |
| 94 | 19.63 | 0.2320 | 0.4801 | 0.9165 | 0.0001 | 0.331 |
| 95 | 19.80 | 0.2118 | 0.4246 | 0.8039 | 0.0160 | 0.361 |
| 96 | 20.24 | 0.2467 | 0.4882 | 0.9204 | 0.0006 | 0.326 |
| 97 | 20.67 | 0.3076 | 0.5767 | 1.0707 | 0.0007 | 0.276 |
| 98 | 20.71 | 0.2837 | 0.5314 | 0.9868 | 0.0046 | 0.297 |
| 99 | 21.87 | 0.2541 | 0.4852 | 0.9055 | 0.0081 | 0.323 |
| 100 | 22.31 | 0.3584 | 0.6740 | 1.2498 | 0.0017 | 0.236 |
| 101 | 22.94 | 0.3381 | 0.5575 | 0.9970 | 0.0000 | 0.285 |
| 102 | 23.70 | 0.3469 | 0.5777 | 1.0326 | 0.0073 | 0.272 |
| 103 | 23.88 | 0.3130 | 0.5156 | 0.9201 | 0.0019 | 0.308 |
| 104 | 24.22 | 0.3643 | 0.5731 | 1.0056 | 0.0039 | 0.276 |
| 105 | 24.88 | 0.2992 | 0.4585 | 0.7972 | 0.0000 | 0.347 |
| 106 | 25.28 | 0.3349 | 0.5104 | 0.8850 | 0.0047 | 0.309 |
| 107 | 25.95 | 0.2613 | 0.3908 | 0.6724 | 0.0076 | 0.399 |
| 108 | 26.77 | 0.3638 | 0.5134 | 0.8612 | 0.0173 | 0.300 |
| 109 | 27.17 | 0.3177 | 0.4429 | 0.7390 | 0.0080 | 0.353 |
| 110 | 27.93 | 0.2252 | 0.3005 | 0.4921 | 0.0082 | 0.515 |
| 111 | 28.35 | 0.2890 | 0.3775 | 0.6118 | 0.0023 | 0.419 |
| 112 | 29.17 | 0.1878 | 0.2434 | 0.3917 | 0.0232 | 0.597 |
| 113 | 29.38 | 0.2395 | 0.3060 | 0.4893 | 0.0256 | 0.480 |
| 114 | 29.66 | 0.2763 | 0.3492 | 0.5553 | 0.0882 | 0.364 |

Over the whole mesh at 300 K, with the branches numbered by frequency and the means weighted by heat capacity:

| Branch | Mean THz | Heat capacity (kJ/(m³ K)) | Mean speed (km/s) | Mean width (THz) | Particle conductivity (mW/(m K)) |
| --- | --- | --- | --- | --- | --- |
| 1 | 1.48 | 31.3 | 1.679 | 0.0215 | 519.8 |
| 2 | 1.75 | 31.2 | 1.799 | 0.0236 | 670.1 |
| 3 | 2.10 | 31.1 | 1.331 | 0.0345 | 487.2 |
| 4 | 2.35 | 31.3 | 0.848 | 0.0379 | 59.9 |
| 5 | 2.55 | 31.2 | 0.710 | 0.0341 | 38.7 |
| 6 | 2.73 | 31.1 | 0.564 | 0.0334 | 20.7 |
| 7 | 2.87 | 31.1 | 0.451 | 0.0385 | 14.5 |
| 8 | 3.01 | 31.0 | 0.465 | 0.0429 | 12.1 |
| 9 | 3.15 | 31.0 | 0.404 | 0.0427 | 7.9 |
| 10 | 3.31 | 30.9 | 0.432 | 0.0431 | 9.8 |
| 11 | 3.53 | 30.8 | 0.449 | 0.0419 | 10.2 |
| 12 | 3.76 | 30.7 | 0.438 | 0.0607 | 7.2 |
| 13 | 4.00 | 30.6 | 0.516 | 0.0606 | 8.9 |
| 14 | 4.19 | 30.5 | 0.485 | 0.0693 | 7.1 |
| 15 | 4.37 | 30.4 | 0.476 | 0.0824 | 5.8 |
| 16 | 4.56 | 30.3 | 0.478 | 0.0912 | 5.2 |
| 17 | 4.75 | 30.1 | 0.309 | 0.0961 | 2.3 |
| 18 | 4.87 | 30.1 | 0.323 | 0.1020 | 2.1 |
| 19 | 5.07 | 29.9 | 0.391 | 0.0876 | 3.6 |
| 20 | 5.49 | 29.7 | 0.439 | 0.1073 | 3.5 |
| 21 | 5.68 | 29.5 | 0.430 | 0.1213 | 2.9 |
| 22 | 5.90 | 29.4 | 0.508 | 0.1148 | 4.2 |
| 23 | 6.14 | 29.2 | 0.554 | 0.1184 | 5.0 |
| 24 | 6.37 | 29.0 | 0.520 | 0.1219 | 4.2 |
| 25 | 6.56 | 28.9 | 0.425 | 0.1301 | 2.9 |
| 26 | 6.69 | 28.8 | 0.524 | 0.1306 | 3.9 |
| 27 | 6.85 | 28.6 | 0.476 | 0.1357 | 3.2 |
| 28 | 7.02 | 28.5 | 0.484 | 0.1507 | 3.4 |
| 29 | 7.16 | 28.4 | 0.413 | 0.1358 | 2.7 |
| 30 | 7.31 | 28.3 | 0.496 | 0.1457 | 3.2 |
| 31 | 7.46 | 28.1 | 0.441 | 0.1344 | 2.9 |
| 32 | 7.63 | 28.0 | 0.478 | 0.1339 | 3.2 |
| 33 | 7.78 | 27.8 | 0.445 | 0.1324 | 2.8 |
| 34 | 7.90 | 27.7 | 0.412 | 0.1434 | 2.4 |
| 35 | 8.06 | 27.6 | 0.536 | 0.1467 | 3.5 |
| 36 | 8.21 | 27.4 | 0.380 | 0.1299 | 2.1 |
| 37 | 8.40 | 27.3 | 0.490 | 0.1412 | 3.1 |
| 38 | 8.60 | 27.1 | 0.472 | 0.1498 | 2.7 |
| 39 | 8.77 | 26.9 | 0.400 | 0.1630 | 1.9 |
| 40 | 8.92 | 26.8 | 0.415 | 0.1544 | 2.0 |
| 41 | 9.07 | 26.6 | 0.491 | 0.1587 | 2.6 |
| 42 | 9.25 | 26.4 | 0.510 | 0.1756 | 2.6 |
| 43 | 9.44 | 26.2 | 0.564 | 0.1745 | 3.0 |
| 44 | 9.66 | 26.0 | 0.401 | 0.1479 | 1.9 |
| 45 | 9.81 | 25.9 | 0.355 | 0.1590 | 1.4 |
| 46 | 10.01 | 25.7 | 0.485 | 0.1667 | 2.4 |
| 47 | 10.15 | 25.5 | 0.504 | 0.1760 | 2.3 |
| 48 | 10.32 | 25.3 | 0.486 | 0.1876 | 2.1 |
| 49 | 10.51 | 25.1 | 0.488 | 0.1875 | 2.1 |
| 50 | 10.71 | 24.9 | 0.451 | 0.1901 | 1.7 |
| 51 | 10.87 | 24.7 | 0.430 | 0.2043 | 1.5 |
| 52 | 11.03 | 24.6 | 0.406 | 0.2127 | 1.4 |
| 53 | 11.21 | 24.4 | 0.508 | 0.2015 | 2.0 |
| 54 | 11.37 | 24.2 | 0.420 | 0.2222 | 1.4 |
| 55 | 11.53 | 24.0 | 0.408 | 0.2371 | 1.2 |
| 56 | 11.66 | 23.9 | 0.398 | 0.2442 | 1.0 |
| 57 | 11.81 | 23.7 | 0.445 | 0.2589 | 1.2 |
| 58 | 11.97 | 23.5 | 0.459 | 0.2529 | 1.3 |
| 59 | 12.11 | 23.4 | 0.412 | 0.2767 | 1.0 |
| 60 | 12.32 | 23.1 | 0.558 | 0.2779 | 1.7 |
| 61 | 12.54 | 22.9 | 0.447 | 0.2850 | 1.1 |
| 62 | 12.70 | 22.7 | 0.440 | 0.2762 | 1.2 |
| 63 | 12.85 | 22.5 | 0.423 | 0.2973 | 0.9 |
| 64 | 13.05 | 22.3 | 0.520 | 0.2915 | 1.4 |
| 65 | 13.24 | 22.0 | 0.577 | 0.3160 | 1.6 |
| 66 | 13.41 | 21.8 | 0.437 | 0.3127 | 1.0 |
| 67 | 13.55 | 21.7 | 0.404 | 0.3186 | 0.8 |
| 68 | 13.76 | 21.4 | 0.484 | 0.3560 | 1.0 |
| 69 | 13.94 | 21.2 | 0.491 | 0.3967 | 0.9 |
| 70 | 14.12 | 21.0 | 0.571 | 0.3446 | 1.4 |
| 71 | 14.28 | 20.8 | 0.574 | 0.3561 | 1.3 |
| 72 | 14.46 | 20.6 | 0.422 | 0.3849 | 0.6 |
| 73 | 14.62 | 20.4 | 0.538 | 0.3716 | 1.1 |
| 74 | 14.81 | 20.2 | 0.507 | 0.3902 | 0.9 |
| 75 | 15.02 | 20.0 | 0.656 | 0.4155 | 1.4 |
| 76 | 15.19 | 19.8 | 0.586 | 0.4036 | 1.2 |
| 77 | 15.47 | 19.4 | 0.398 | 0.4082 | 0.5 |
| 78 | 15.64 | 19.2 | 0.387 | 0.4230 | 0.5 |
| 79 | 15.79 | 19.1 | 0.372 | 0.4591 | 0.4 |
| 80 | 15.97 | 18.9 | 0.277 | 0.5131 | 0.2 |
| 81 | 16.19 | 18.6 | 0.333 | 0.5136 | 0.3 |
| 82 | 16.38 | 18.4 | 0.345 | 0.4869 | 0.3 |
| 83 | 16.54 | 18.2 | 0.400 | 0.4569 | 0.4 |
| 84 | 16.72 | 18.0 | 0.316 | 0.4736 | 0.3 |
| 85 | 17.00 | 17.7 | 0.466 | 0.4884 | 0.7 |
| 86 | 17.15 | 17.5 | 0.408 | 0.4765 | 0.4 |
| 87 | 17.44 | 17.2 | 0.490 | 0.4747 | 0.6 |
| 88 | 17.77 | 16.8 | 0.807 | 0.4849 | 1.6 |
| 89 | 18.28 | 16.2 | 0.503 | 0.5024 | 0.6 |
| 90 | 18.82 | 15.6 | 0.482 | 0.6861 | 0.5 |
| 91 | 18.98 | 15.4 | 0.301 | 0.6821 | 0.2 |
| 92 | 19.18 | 15.2 | 0.520 | 0.5352 | 0.6 |
| 93 | 19.48 | 14.9 | 0.593 | 0.4903 | 0.8 |
| 94 | 19.80 | 14.6 | 0.506 | 0.5012 | 0.6 |
| 95 | 20.07 | 14.3 | 0.667 | 0.5197 | 0.9 |
| 96 | 20.42 | 13.9 | 0.678 | 0.5088 | 1.0 |
| 97 | 20.83 | 13.5 | 0.956 | 0.5338 | 1.7 |
| 98 | 21.48 | 12.8 | 1.162 | 0.5647 | 2.4 |
| 99 | 21.88 | 12.4 | 0.702 | 0.5370 | 0.8 |
| 100 | 22.51 | 11.8 | 1.289 | 0.5636 | 2.4 |
| 101 | 23.21 | 11.2 | 0.942 | 0.5663 | 1.3 |
| 102 | 23.67 | 10.8 | 0.781 | 0.5456 | 0.8 |
| 103 | 24.12 | 10.4 | 0.947 | 0.5844 | 1.1 |
| 104 | 24.53 | 10.0 | 0.888 | 0.5498 | 1.2 |
| 105 | 25.17 | 9.5 | 0.732 | 0.5554 | 0.6 |
| 106 | 25.90 | 8.9 | 0.871 | 0.5357 | 1.3 |
| 107 | 26.33 | 8.6 | 1.074 | 0.5403 | 1.8 |
| 108 | 26.84 | 8.2 | 0.581 | 0.4804 | 0.4 |
| 109 | 27.18 | 7.9 | 0.703 | 0.4135 | 0.9 |
| 110 | 28.28 | 7.2 | 0.986 | 0.2394 | 2.1 |
| 111 | 28.60 | 7.0 | 0.702 | 0.3070 | 0.8 |
| 112 | 29.08 | 6.7 | 0.499 | 0.2518 | 0.5 |
| 113 | 29.36 | 6.5 | 0.546 | 0.2394 | 0.6 |
| 114 | 29.73 | 6.3 | 0.693 | 0.5555 | 0.6 |

The heat capacity comes to 2.52 MJ/(m³ K), and the last column to 2.05 W/(m K). The mean mode moves at 0.54 km/s and has a width of 0.23 THz, against a mean spacing between branches of 30.19/114 = 0.26 THz. Weighted by the particle conductivity, the median speed is 2.74 km/s, the median lifetime 15 ps and the median mean free path 45 nm.

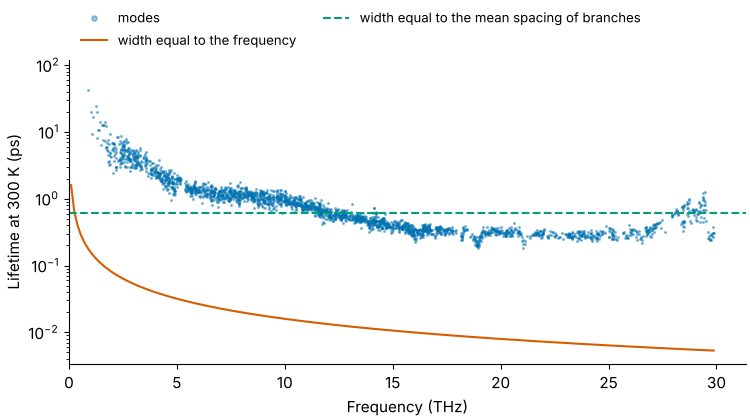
The lifetimes at 300 K of 2,500 modes of S12, picked at random from the mesh's distinct wave vectors. Modes below the dashed line overlap their neighbours, as do some above it where branches crowd. Below the solid line a mode would hardly oscillate, and none of those drawn lies there.

#### The conductivity

Conductivities are in W/(m K). x, y and z are the Cartesian axes in which the conventional cell's unit vectors are a = (1.000, 0.000, 0.000), b = (−0.483, 0.875, 0.000), c = (−0.056, −0.311, 0.949).

| T (K) | xx | yy | zz | yz | xz | xy | Mean as particles | Mean between branches | Mean in total | Width ÷ frequency, capped at 100%, mean by heat capacity |
| --- | --- | --- | --- | --- | --- | --- | --- | --- | --- | --- |
| 50 | 42.027 | 43.443 | 20.077 | 2.632 | −1.760 | −0.231 | 35.176 | 0.006 | 35.182 | 0.1% |
| 100 | 12.210 | 12.105 | 5.809 | 0.656 | −0.395 | −0.066 | 9.979 | 0.062 | 10.041 | 0.4% |
| 150 | 6.575 | 6.384 | 3.193 | 0.341 | −0.210 | −0.012 | 5.209 | 0.175 | 5.384 | 0.8% |
| 200 | 4.573 | 4.374 | 2.264 | 0.230 | −0.148 | 0.001 | 3.437 | 0.300 | 3.737 | 1.2% |
| 300 | 3.123 | 2.925 | 1.605 | 0.147 | −0.101 | 0.004 | 2.046 | 0.506 | 2.551 | 2.0% |
| 400 | 2.584 | 2.385 | 1.376 | 0.115 | −0.083 | 0.002 | 1.471 | 0.644 | 2.115 | 2.8% |
| 500 | 2.304 | 2.106 | 1.268 | 0.099 | −0.073 | 0.000 | 1.156 | 0.737 | 1.893 | 3.5% |
| 600 | 2.131 | 1.934 | 1.208 | 0.089 | −0.067 | −0.002 | 0.954 | 0.803 | 1.758 | 4.2% |
| 750 | 1.964 | 1.769 | 1.157 | 0.079 | −0.062 | −0.005 | 0.758 | 0.872 | 1.630 | 5.3% |
| 900 | 1.854 | 1.662 | 1.130 | 0.074 | −0.058 | −0.007 | 0.630 | 0.919 | 1.549 | 6.4% |

At 300 K the principal values are 1.58, 2.94 and 3.13, and the terms between branches give 20% of the mean. From 300 to 600 K the mean goes as T to the power −0.54, where particles with a classical heat capacity would give −1. The value at 50 K hangs on few modes, and is the least sure.

With the heat capacity C, the mean conductivity gives the diffusivity κ/C, which sets how fast a change of temperature spreads, and the effusivity √(κC), which sets how much heat a surface takes up.

| T (K) | κ (W/(m K)) | C (MJ/(m³ K)) | Diffusivity (mm²/s) | Effusivity (W √s/(m² K)) |
| --- | --- | --- | --- | --- |
| 100 | 10.0 | 0.888 | 11.3 | 2990 |
| 300 | 2.55 | 2.52 | 1.01 | 2540 |
| 600 | 1.76 | 3.24 | 0.543 | 2390 |

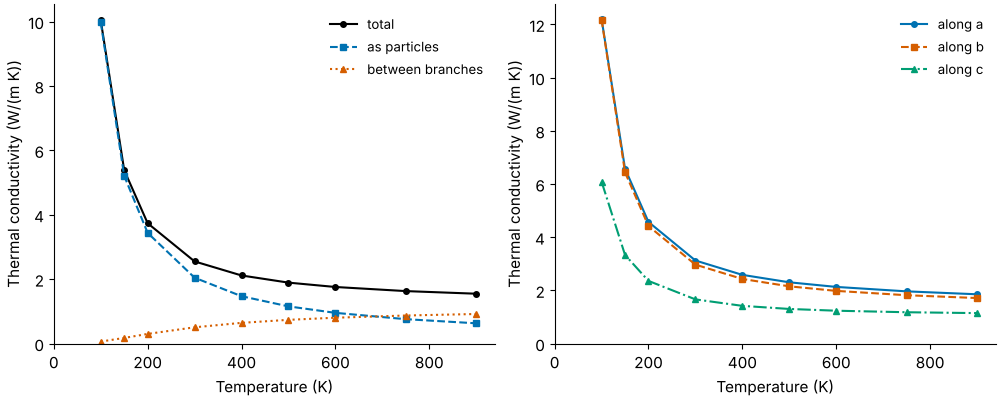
The lattice's thermal conductivity of S12, from the first run (on a mesh, with Lorentzian lines), as the mean over directions with its two parts (left), and in total along the conventional cell's axes (right).

#### Which phonons carry it

| Frequency (THz) | Particle conductivity at 300 K (mW/(m K)) |
| --- | --- |
| 0.00 to 1.51 | 1151.4 |
| 1.51 to 3.01 | 665.8 |
| 3.01 to 4.52 | 64.1 |
| 4.52 to 6.02 | 22.7 |
| 6.02 to 7.53 | 30.9 |
| 7.53 to 9.03 | 24.7 |
| 9.03 to 10.54 | 19.4 |
| 10.54 to 12.04 | 13.1 |
| 12.04 to 13.55 | 10.3 |
| 13.55 to 15.05 | 8.7 |
| 15.05 to 16.56 | 3.9 |
| 16.56 to 18.07 | 3.8 |
| 18.07 to 19.57 | 2.5 |
| 19.57 to 21.08 | 4.0 |
| 21.08 to 22.58 | 5.0 |
| 22.58 to 24.09 | 3.5 |
| 24.09 to 25.59 | 2.7 |
| 25.59 to 27.10 | 3.3 |
| 27.10 to 28.60 | 3.3 |
| 28.60 to 30.11 | 2.2 |

| Mean free path up to (nm) | Share of the particle conductivity |
| --- | --- |
| 0.24 | 0.6% |
| 0.48 | 2.8% |
| 0.96 | 6.6% |
| 1.9 | 9.8% |
| 3.9 | 13.2% |
| 7.7 | 17.8% |
| 15 | 24.0% |
| 31 | 37.0% |
| 62 | 57.3% |
| 124 | 82.9% |

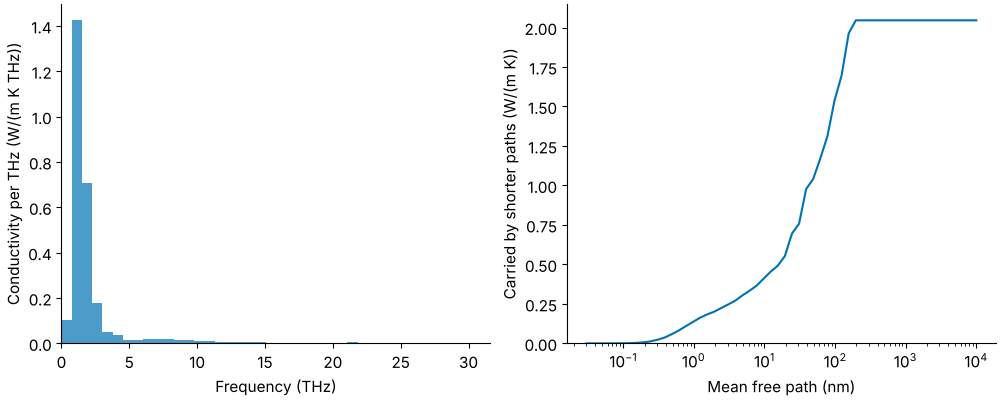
Which phonons of S12 carry the particle part of the conductivity at 300 K, by frequency (left) and accumulated over mean free path (right). Half of it comes from under 1.5 THz, and half from paths shorter than 45 nm.

Walls a distance L apart add a rate of about v/L to each mode. This is the mean conductivity with them, taking the terms between branches as unchanged, beside that of an isotopically pure crystal.

| T (K) | Large crystal | L = 10 nm | L = 30 nm | L = 100 nm | L = 1,000 nm | No isotopes |
| --- | --- | --- | --- | --- | --- | --- |
| 100 | 10.0 | 0.913 | 1.78 | 3.39 | 7.62 | 10.2 |
| 300 | 2.55 | 1.11 | 1.46 | 1.91 | 2.44 | 2.56 |
| 600 | 1.76 | 1.22 | 1.40 | 1.58 | 1.73 | 1.76 |

#### Convergence

At 300 K, as means over directions in W/(m K):

| Run | Wave vectors | Range of the constants (Å) | As particles | Between branches | Total |
| --- | --- | --- | --- | --- | --- |
| Main | 144 | 5.00 | 2.046 | 0.506 | 2.551 |
| Coarser mesh | 48 | 5.00 | 1.498 | 0.497 | 1.995 |
| Coarser mesh and shorter range | 48 | 4.10 | 1.295 | 0.504 | 1.800 |

The runs' differences give an error bar on the mean at 300 K. Where the finer mesh gives more, what a mesh misses is taken to go as its spacing.

| Source | Arithmetic | Change (W/(m K)) |
| --- | --- | --- |
| Mesh, carried on to an endless one | (2.551 − 1.995)/(∛(144/48) − 1) | 1.257 |
| Range of the constants | 1.800 − 1.995 | −0.195 |

The root of the sum of their squares is 1.272 W/(m K).

A finite mesh misses the longest sound waves, and relaxation times treat collisions that keep the crystal momentum as if they resisted the flow. Both tend to make the value too low, and leaving out four-phonon scattering and defects makes it too high.

### The polymorph's values

At 300 K the mean is 2.6 ± 1.3 W/(m K). That bar is the mean's alone, and covers the mesh and the range of the third-order constants, but those constants weren't tested against DFT for S12. It doesn't cover the harmonic supercell's size, four-phonon scattering, the shift of frequencies with temperature or defects, which may matter more.

At 300 K S12 conducts 3.12, 2.97 and 1.66 W/(m K) along its conventional axes a, b and c. Half of its particle part comes from mean free paths under 45 nm, and grains of 30 nm would bring the mean down to 1.46 W/(m K).

In S12 a coarser mesh changes the value at 300 K by −22%, so it isn't converged to better than that. No separate long-range electric term is added to the phonons, so the splitting of longitudinal from transverse optical modes is missing at Γ and rough near it. The values are for a perfect crystal, and assume that the phase survives at each temperature.



## Inelastic neutron scattering of polymorph S12

The phonons here are calculated in the learned interatomic potential that was used for the structure search.

A neutron that creates a phonon loses that phonon's energy, so the scattering at each momentum transfer Q maps the spectrum. For one mode of angular frequency ω and eigenvector e, the strength is |Σ b·exp(−Q·U·Q/2)·(Q·e)/√m|²·(n + 1)·ħ/(2ω). Σ runs over the primitive cell's N atoms, b is the natural element's coherent scattering length in pymatgen's table, U the atom's mean square displacement, m its mass and n the mode's occupation. The dynamical matrix is taken at Q with the atoms' positions in its phases, so e already holds the phase factor through which the atoms interfere. S(Q, E) is the sum of the strengths in an energy bin, averaged over the directions of Q, and divided by N and by the bin's width. Modes under 0.1 THz are left out.

### Polymorph S12

The phonons are the learned potential's, from a supercell of 3306 atoms. In each of 40 shells of Q, 0.25 1/Å thick, 100 vectors were drawn at random. The table gives S(Q, E) in thousandths of fm² per meV and atom, averaged over ranges of Q in 1/Å. Empty rows are skipped. Below the optical modes the scattering comes from few of the vectors, and is the least sure. Warming fills the low modes, but its thermal factor also weakens every one-phonon line, so the warm spectrum can lie under the cold one at high energies.

| Energy (meV) | 20 K, Q 0 to 2 | 20 K, Q 2 to 4 | 20 K, Q 4 to 6 | 20 K, Q 6 to 8 | 20 K, Q 8 to 10 | 300 K, Q 2 to 10 |
| --- | --- | --- | --- | --- | --- | --- |
| 0.0 to 2.6 | 0.1 | 0.3 | 1.3 | 7.3 | 17.7 | 53.4 |
| 2.6 to 5.2 | 0.3 | 4.8 | 12.9 | 19.2 | 22.3 | 79.5 |
| 5.2 to 7.8 | 0.4 | 5.3 | 16.4 | 28.0 | 43.1 | 82.8 |
| 7.8 to 10.4 | 0.6 | 7.4 | 22.3 | 41.5 | 59.4 | 88.2 |
| 10.4 to 13.0 | 0.7 | 9.1 | 26.7 | 50.0 | 74.2 | 88.6 |
| 13.0 to 15.6 | 0.6 | 6.4 | 17.1 | 31.9 | 47.7 | 49.2 |
| 15.6 to 18.2 | 0.6 | 6.3 | 16.7 | 33.9 | 48.6 | 43.6 |
| 18.2 to 20.8 | 0.7 | 7.6 | 19.6 | 36.0 | 52.5 | 43.8 |
| 20.8 to 23.4 | 0.4 | 4.4 | 11.5 | 21.7 | 31.2 | 24.0 |
| 23.4 to 26.0 | 0.5 | 7.7 | 20.3 | 35.9 | 52.5 | 38.3 |
| 26.0 to 28.6 | 0.6 | 11.1 | 30.9 | 51.8 | 75.8 | 52.6 |
| 28.6 to 31.2 | 0.8 | 13.3 | 36.8 | 64.5 | 90.1 | 60.1 |
| 31.2 to 33.8 | 0.9 | 14.2 | 35.0 | 65.1 | 95.0 | 58.8 |
| 33.8 to 36.4 | 0.8 | 10.6 | 29.5 | 51.6 | 72.0 | 44.9 |
| 36.4 to 39.0 | 0.9 | 10.7 | 27.2 | 48.8 | 75.5 | 43.3 |
| 39.0 to 41.5 | 0.9 | 9.5 | 24.6 | 43.1 | 63.4 | 36.7 |
| 41.5 to 44.1 | 1.0 | 9.1 | 22.9 | 42.9 | 60.5 | 34.7 |
| 44.1 to 46.7 | 1.3 | 9.0 | 23.9 | 41.9 | 63.2 | 34.4 |
| 46.7 to 49.3 | 1.3 | 9.8 | 24.9 | 44.0 | 66.9 | 35.8 |
| 49.3 to 51.9 | 1.0 | 7.4 | 19.0 | 33.1 | 51.8 | 27.1 |
| 51.9 to 54.5 | 1.0 | 7.8 | 20.1 | 36.3 | 56.6 | 29.3 |
| 54.5 to 57.1 | 0.9 | 7.5 | 19.9 | 35.3 | 53.8 | 28.2 |
| 57.1 to 59.7 | 1.1 | 6.9 | 17.6 | 31.7 | 50.3 | 25.5 |
| 59.7 to 62.3 | 1.0 | 6.5 | 16.0 | 28.3 | 44.0 | 22.5 |
| 62.3 to 64.9 | 0.9 | 5.6 | 13.8 | 23.7 | 39.4 | 19.5 |
| 64.9 to 67.5 | 1.1 | 5.9 | 15.1 | 27.7 | 41.5 | 21.1 |
| 67.5 to 70.1 | 1.0 | 5.2 | 13.6 | 25.5 | 39.0 | 19.4 |
| 70.1 to 72.7 | 0.9 | 4.9 | 12.2 | 22.1 | 35.1 | 17.2 |
| 72.7 to 75.3 | 0.3 | 1.7 | 4.8 | 8.5 | 12.0 | 6.3 |
| 75.3 to 77.9 | 0.4 | 1.8 | 5.1 | 9.9 | 14.2 | 7.1 |
| 77.9 to 80.5 | 0.9 | 4.4 | 12.2 | 22.8 | 34.7 | 16.8 |
| 80.5 to 83.1 | 0.7 | 3.2 | 8.5 | 15.9 | 24.3 | 11.7 |
| 83.1 to 85.7 | 0.5 | 2.3 | 6.3 | 12.2 | 19.0 | 9.0 |
| 85.7 to 88.3 | 0.3 | 1.4 | 3.6 | 7.2 | 10.7 | 5.1 |
| 88.3 to 90.9 | 0.4 | 2.3 | 5.6 | 11.0 | 16.2 | 7.8 |
| 90.9 to 93.5 | 0.2 | 1.1 | 2.7 | 5.4 | 8.5 | 3.9 |
| 93.5 to 96.1 | 0.2 | 1.0 | 3.1 | 6.0 | 8.8 | 4.2 |
| 96.1 to 98.7 | 0.3 | 1.8 | 4.7 | 8.2 | 14.0 | 6.3 |
| 98.7 to 101.3 | 0.3 | 1.7 | 4.4 | 8.1 | 13.1 | 6.0 |
| 101.3 to 103.9 | 0.2 | 1.1 | 3.0 | 5.8 | 8.3 | 4.0 |
| 103.9 to 106.5 | 0.2 | 1.0 | 2.6 | 5.1 | 8.6 | 3.8 |
| 106.5 to 109.1 | 0.4 | 1.9 | 4.5 | 8.3 | 12.7 | 5.9 |
| 109.1 to 111.7 | 0.4 | 1.5 | 3.7 | 7.1 | 11.1 | 5.0 |
| 111.7 to 114.3 | 0.3 | 1.1 | 3.0 | 5.8 | 8.7 | 4.0 |
| 114.3 to 116.9 | 0.1 | 0.5 | 1.4 | 2.5 | 3.6 | 1.7 |
| 116.9 to 119.4 | 0.4 | 1.7 | 3.8 | 7.8 | 11.6 | 5.2 |
| 119.4 to 122.0 | 0.5 | 2.1 | 5.1 | 9.9 | 14.6 | 6.5 |
| 122.0 to 124.6 | 0.3 | 1.1 | 3.0 | 5.4 | 8.1 | 3.7 |
| 124.6 to 127.2 | 0.0 | 0.0 | 0.0 | 0.0 | 0.0 | 0.0 |

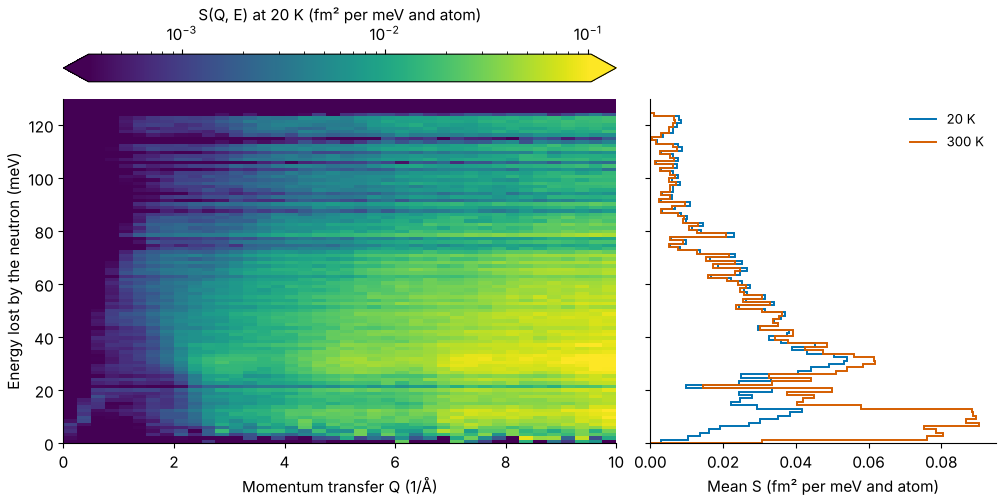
The coherent one-phonon scattering by a powder of S12 at 20 K (left, on a logarithmic scale), and its mean over Q from 2 to 10 1/Å at two temperatures (right). The speckle comes from sampling 100 vectors in each shell of Q.

These are the peaks of the mean spectrum at 20 K. A peak is a bin, 1.30 meV wide, that stands over three combined standard errors above the dip between it and any higher one. The search starts after the first bin that lies wholly above 0.1 THz, and at most the ten highest are listed.

| Energy (meV) | THz | S (fm² per meV and atom) | Standard error of S over ten batches of directions |
| --- | --- | --- | --- |
| 12.3 | 2.98 | 0.0417 | ±0.0009 |
| 17.5 | 4.24 | 0.0280 | ±0.0008 |
| 20.1 | 4.87 | 0.0334 | ±0.0004 |
| 24.0 | 5.81 | 0.0332 | ±0.0006 |
| 31.8 | 7.69 | 0.0541 | ±0.0007 |
| 37.0 | 8.95 | 0.0452 | ±0.0006 |
| 42.2 | 10.20 | 0.0381 | ±0.0006 |
| 48.7 | 11.77 | 0.0369 | ±0.0007 |
| 52.6 | 12.71 | 0.0340 | ±0.0004 |
| 55.2 | 13.34 | 0.0316 | ±0.0004 |

### Limits

The bars cover the sampling alone. Incoherent scattering, absorption, scattering by several phonons and the modes' widths are left out, as is which Q and E an instrument can reach. No separate long-range electric term is added to the phonons, so the splitting of longitudinal from transverse optical modes is missing at Γ and rough near it.

## Powder patterns and thermal motion of polymorph S12

DFT here is VASP in r²SCAN+rVV10.

The phonons here are calculated in the learned interatomic potential that was used for the structure search.

A powder pattern is how a laboratory would recognise the phase. The lines' places follow from the cell by Bragg's law, λ = 2d sin θ, and their strengths from the structure factor F = Σ f·exp(−2π² g·U·g)·exp(2πi g·r), summed over the atoms. Here g is the reciprocal vector of length 1/d, r an atom's place, U its tensor of mean square displacements, and f its scattering strength. For X-rays f starts at the atomic number and falls with sin θ/λ, and for neutrons it's a fixed length, which doesn't grow with the atomic number. Both come from standard tables for neutral, natural atoms. The wavelength is set to λ = 1.5406 Å (copper Kα₁) throughout.

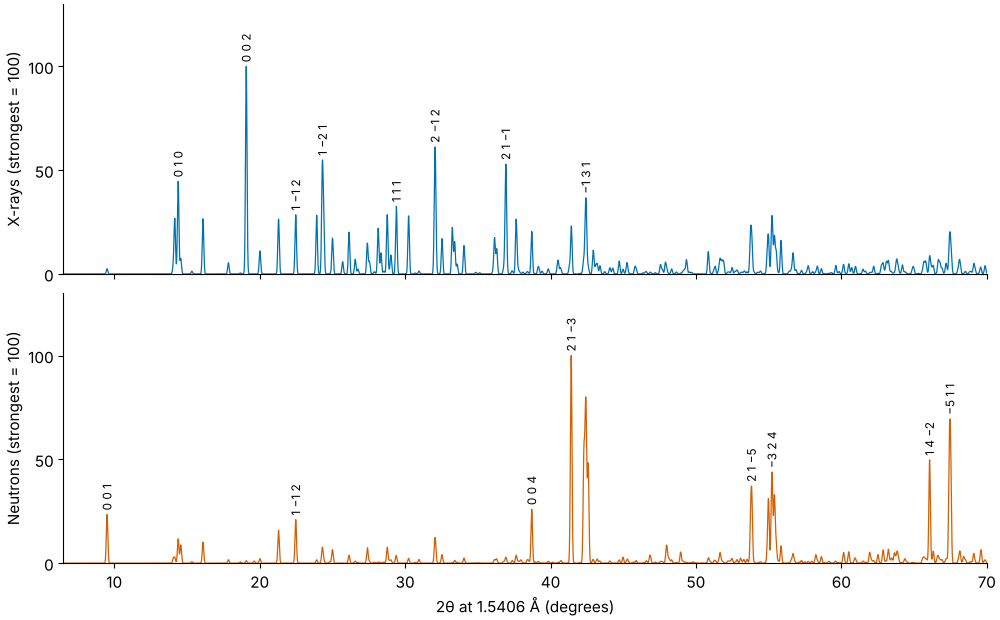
The calculated powder pattern of S12, for X-rays (top) and neutrons (bottom). Lines are given a full width of 0.12°, and some strong peaks are labelled, in the conventional cell of S12, by the reflection that adds the most at their top.

### Polymorph S12

DFT's static cell, in P1, has a = 7.281, b = 7.367 and c = 9.781 Å, with α = 104.2°, β = 93.2° and γ = 119.0°. The thermal strain comes from the learned potential's phonons in twelve strained cells. To first order it is the elastic compliance times Σ E·γ/V, where E is a mode's energy with its zero-point part, γ its Grüneisen tensor and V the volume. At 300 K that gives 0.32%, 0.41% and 0.22% along a, b and c. The cell then has a = 7.304, b = 7.397 and c = 9.802 Å, with α = 104.1°, β = 93.3° and γ = 119.0°, which is 0.9% larger in volume. The fractional coordinates are left as DFT's.

#### Thermal motion

An atom of mass m has U = Σ E·e·e*/(m·ω²), averaged over the mesh's wave vectors and summed over the branches, where E is a mode's energy with its zero-point part and e the atom's part of its eigenvector. These come from the learned potential's harmonic phonons, on a mesh of 8×8×6. A finite mesh misses a little of the longest waves' motion. At 300 K the distinct sites have the following, in Å², with B = 8π²U for the mean.

| Element and Wyckoff letter | x | y | z | Least U | Middle | Greatest | Mean U | B |
| --- | --- | --- | --- | --- | --- | --- | --- | --- |
| O a | 0.7509 | 0.8102 | 0.1408 | 0.0042 | 0.0068 | 0.0092 | 0.0067 | 0.53 |
| O a | 0.0586 | 0.6414 | 0.8952 | 0.0039 | 0.0046 | 0.0068 | 0.0051 | 0.40 |
| O a | 0.7790 | 0.2075 | 0.8908 | 0.0036 | 0.0049 | 0.0072 | 0.0052 | 0.41 |
| O a | 0.6316 | 0.4837 | 0.9013 | 0.0041 | 0.0050 | 0.0065 | 0.0052 | 0.41 |
| O a | 0.1609 | 0.9754 | 0.1261 | 0.0039 | 0.0045 | 0.0067 | 0.0050 | 0.40 |
| O a | 0.0463 | 0.2941 | 0.1198 | 0.0037 | 0.0052 | 0.0056 | 0.0048 | 0.38 |
| O a | 0.1932 | 0.4900 | 0.6747 | 0.0043 | 0.0049 | 0.0086 | 0.0060 | 0.47 |
| O a | 0.1671 | 0.8212 | 0.3539 | 0.0042 | 0.0049 | 0.0079 | 0.0057 | 0.45 |
| O a | 0.3268 | 0.5521 | 0.3647 | 0.0049 | 0.0061 | 0.0089 | 0.0066 | 0.52 |
| O a | 0.4661 | 0.8961 | 0.6711 | 0.0045 | 0.0047 | 0.0081 | 0.0058 | 0.46 |
| O a | 0.6152 | 0.6176 | 0.6704 | 0.0039 | 0.0044 | 0.0080 | 0.0054 | 0.43 |
| O a | 0.5857 | 0.9523 | 0.3504 | 0.0042 | 0.0046 | 0.0084 | 0.0058 | 0.45 |
| O a | 0.4573 | 0.3990 | 0.1256 | 0.0039 | 0.0046 | 0.0064 | 0.0050 | 0.39 |
| O a | 0.5843 | 0.1305 | 0.1359 | 0.0045 | 0.0063 | 0.0086 | 0.0065 | 0.51 |
| O a | 0.8922 | 0.5292 | 0.1069 | 0.0038 | 0.0040 | 0.0048 | 0.0042 | 0.33 |
| O a | 0.9172 | 0.9263 | 0.9080 | 0.0040 | 0.0043 | 0.0063 | 0.0048 | 0.38 |
| O a | 0.2076 | 0.3428 | 0.8962 | 0.0037 | 0.0048 | 0.0062 | 0.0049 | 0.39 |
| O a | 0.3418 | 0.0604 | 0.9008 | 0.0039 | 0.0046 | 0.0060 | 0.0049 | 0.38 |
| O a | 0.7561 | 0.7037 | 0.3902 | 0.0044 | 0.0079 | 0.0085 | 0.0069 | 0.55 |
| O a | 0.9022 | 0.4122 | 0.3913 | 0.0042 | 0.0086 | 0.0110 | 0.0079 | 0.63 |
| O a | 0.8825 | 0.0178 | 0.6438 | 0.0045 | 0.0080 | 0.0099 | 0.0074 | 0.59 |
| O a | 0.0335 | 0.7420 | 0.6366 | 0.0045 | 0.0078 | 0.0087 | 0.0070 | 0.55 |
| O a | 0.4586 | 0.2461 | 0.3907 | 0.0044 | 0.0095 | 0.0114 | 0.0084 | 0.67 |
| O a | 0.3193 | 0.1957 | 0.6393 | 0.0044 | 0.0087 | 0.0115 | 0.0082 | 0.65 |
| O a | 0.4879 | 0.7651 | 0.8774 | 0.0043 | 0.0048 | 0.0050 | 0.0047 | 0.37 |
| O a | 0.3037 | 0.6843 | 0.1401 | 0.0038 | 0.0045 | 0.0053 | 0.0045 | 0.36 |
| Al a | 0.8962 | 0.7361 | 0.0126 | 0.0037 | 0.0043 | 0.0054 | 0.0045 | 0.35 |
| Al a | 0.0601 | 0.4561 | 0.9893 | 0.0034 | 0.0043 | 0.0050 | 0.0042 | 0.33 |
| Al a | 0.1858 | 0.1655 | 0.0190 | 0.0036 | 0.0039 | 0.0056 | 0.0044 | 0.35 |
| Al a | 0.6158 | 0.2900 | 0.0091 | 0.0035 | 0.0047 | 0.0056 | 0.0046 | 0.36 |
| Zn a | 0.7216 | 0.5036 | 0.5088 | 0.0049 | 0.0062 | 0.0110 | 0.0074 | 0.58 |
| Zn a | 0.0598 | 0.9412 | 0.5130 | 0.0049 | 0.0063 | 0.0097 | 0.0070 | 0.55 |
| W a | 0.4033 | 0.0167 | 0.2476 | 0.0030 | 0.0036 | 0.0043 | 0.0037 | 0.29 |
| W a | 0.4020 | 0.4457 | 0.7702 | 0.0031 | 0.0038 | 0.0053 | 0.0041 | 0.32 |
| W a | 0.0836 | 0.5225 | 0.2835 | 0.0031 | 0.0035 | 0.0043 | 0.0036 | 0.28 |
| W a | 0.5739 | 0.6918 | 0.2511 | 0.0029 | 0.0033 | 0.0045 | 0.0035 | 0.28 |
| W a | 0.2352 | 0.7704 | 0.7674 | 0.0030 | 0.0042 | 0.0049 | 0.0040 | 0.32 |
| W a | 0.7242 | 0.9383 | 0.7699 | 0.0029 | 0.0034 | 0.0049 | 0.0037 | 0.29 |

| T (K) | Mean U of O | Mean U of Al | Mean U of Zn | Mean U of W |
| --- | --- | --- | --- | --- |
| 0 | 0.0028 | 0.0019 | 0.0018 | 0.0007 |
| 100 | 0.0033 | 0.0023 | 0.0029 | 0.0014 |
| 200 | 0.0045 | 0.0033 | 0.0049 | 0.0026 |
| 300 | 0.0059 | 0.0044 | 0.0072 | 0.0038 |
| 400 | 0.0074 | 0.0056 | 0.0095 | 0.0050 |
| 600 | 0.0106 | 0.0081 | 0.0141 | 0.0074 |
| 900 | 0.0156 | 0.0120 | 0.0210 | 0.0111 |

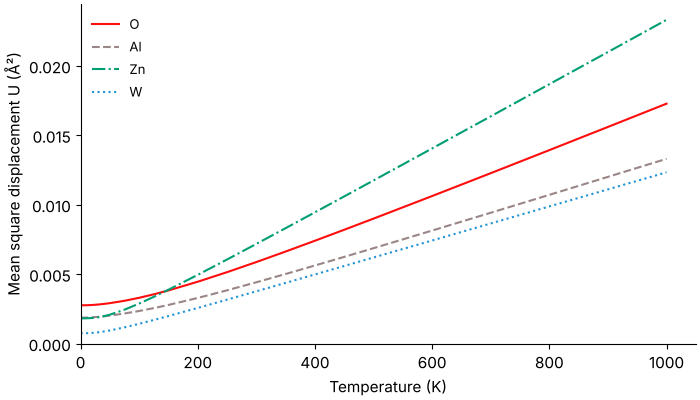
The harmonic mean square displacement along one direction in S12, averaged over directions and over each element's atoms. What remains at 0 K is zero-point motion.

#### The strongest X-ray line, worked through

For 0 0 2, d = 4.6486 Å, so 2θ = 19.08° and sin θ/λ = 0.1076 per Å. Each element's sum is over its atoms in the calculated cell of 38, and holds their phases and thermal factors.

| Element | f (electrons) | Sum, real part | Imaginary part |
| --- | --- | --- | --- |
| O | 7.14 | −0.794 | −0.210 |
| Al | 11.04 | 3.925 | 0.374 |
| Zn | 27.68 | 1.969 | 0.272 |
| W | 69.29 | −5.803 | −1.104 |

Adding f times each sum gives |F| = 316.9 electrons. The line's strength is |F|² times the number of equivalent reflections, 2, times the Lorentz and polarisation factor (1 + cos²2θ)/(sin²θ·cos θ) = 69.9. Neutrons have the same form without the factor 1 + cos²2θ.

#### Lines

From 2θ = 3.1° to 70°, 249 distinct reflections reach 1% of the strongest for X-rays or for neutrons. These are the 150 strongest. Reflections that overlap are listed apart.

| h k l | d (Å) | 2θ (°) | Equivalents | X-ray F (electrons) | X-ray strength (strongest = 100) | Neutron F (fm) | Neutron strength (strongest = 100) |
| --- | --- | --- | --- | --- | --- | --- | --- |
| 0 0 1 | 9.2971 | 9.51 | 2 | 24.8 | 2.5 | 19.9 | 44.6 |
| 1 −1 0 | 6.2941 | 14.06 | 2 | 42.9 | 3.4 | 9.0 | 4.2 |
| 1 0 0 | 6.2493 | 14.16 | 2 | 120.0 | 26.4 | 9.8 | 4.9 |
| 0 1 0 | 6.1482 | 14.39 | 2 | 158.5 | 44.5 | 21.2 | 22.2 |
| 0 1 −1 | 6.0735 | 14.57 | 2 | 65.4 | 7.4 | 18.6 | 16.7 |
| 1 −1 1 | 5.4994 | 16.10 | 2 | 137.3 | 26.6 | 22.0 | 19.2 |
| −1 1 1 | 4.9654 | 17.85 | 2 | 68.6 | 5.4 | 9.8 | 3.1 |
| 0 0 2 | 4.6486 | 19.08 | 2 | 316.9 | 100.0 | 8.9 | 2.3 |
| 0 1 −2 | 4.4323 | 20.02 | 2 | 110.7 | 11.1 | 12.8 | 4.2 |
| 1 0 −2 | 4.1685 | 21.30 | 2 | 182.7 | 26.4 | 36.1 | 29.9 |
| 1 −1 2 | 3.9521 | 22.48 | 2 | 200.5 | 28.5 | 44.0 | 39.9 |
| 1 1 −1 | 3.7173 | 23.92 | 2 | 213.1 | 28.3 | 12.9 | 3.1 |
| 1 −2 1 | 3.6589 | 24.31 | 2 | 284.4 | 48.7 | 28.2 | 14.1 |
| 2 −1 0 | 3.6456 | 24.40 | 2 | 202.7 | 24.5 | 13.2 | 3.1 |
| 1 1 0 | 3.5606 | 24.99 | 2 | 61.5 | 2.1 | 16.3 | 4.5 |
| −1 1 2 | 3.5576 | 25.01 | 2 | 164.0 | 15.2 | 22.1 | 8.2 |
| −2 1 1 | 3.4629 | 25.71 | 2 | 105.1 | 5.9 | 4.0 | 0.3 |
| 1 0 2 | 3.4057 | 26.14 | 2 | 197.4 | 20.1 | 21.7 | 7.2 |
| 1 1 −2 | 3.3521 | 26.57 | 2 | 119.1 | 7.1 | 11.2 | 1.9 |
| 0 1 2 | 3.2520 | 27.40 | 2 | 176.2 | 14.5 | 28.1 | 11.1 |
| 1 −2 2 | 3.2488 | 27.43 | 2 | 26.1 | 0.3 | 15.3 | 3.3 |
| 0 2 −1 | 3.2349 | 27.55 | 2 | 112.1 | 5.8 | 9.7 | 1.3 |
| 2 0 −1 | 3.1677 | 28.15 | 2 | 223.1 | 22.0 | 9.2 | 1.1 |
| 2 −2 0 | 3.1470 | 28.34 | 2 | 152.3 | 10.1 | 7.8 | 0.8 |
| −1 2 1 | 3.1006 | 28.77 | 2 | 258.4 | 28.1 | 31.3 | 12.5 |
| 0 2 0 | 3.0741 | 29.02 | 2 | 147.5 | 9.0 | 14.8 | 2.8 |
| 1 0 −3 | 3.0397 | 29.36 | 2 | 54.1 | 1.2 | 14.3 | 2.5 |
| 1 1 1 | 3.0355 | 29.40 | 2 | 273.8 | 30.1 | 19.5 | 4.7 |
| −2 1 2 | 2.9530 | 30.24 | 2 | 272.0 | 28.0 | 19.5 | 4.5 |
| −2 2 1 | 2.8864 | 30.96 | 2 | 62.4 | 1.4 | 15.6 | 2.7 |
| 2 0 1 | 2.7915 | 32.04 | 2 | 181.0 | 11.0 | 12.9 | 1.7 |
| 2 −1 2 | 2.7912 | 32.04 | 2 | 287.9 | 27.7 | 36.3 | 13.8 |
| 1 1 −3 | 2.7869 | 32.09 | 2 | 304.7 | 30.9 | 32.5 | 11.1 |
| 2 −2 2 | 2.7497 | 32.54 | 2 | 229.6 | 17.0 | 27.7 | 7.8 |
| 1 −2 3 | 2.6926 | 33.25 | 2 | 269.1 | 22.3 | 4.8 | 0.2 |
| 0 2 1 | 2.6801 | 33.41 | 2 | 224.8 | 15.4 | 16.3 | 2.6 |
| −1 1 3 | 2.6669 | 33.58 | 2 | 124.8 | 4.7 | 9.8 | 0.9 |
| 0 2 −3 | 2.6311 | 34.05 | 2 | 215.9 | 13.7 | 22.4 | 4.7 |
| −2 2 2 | 2.4827 | 36.15 | 2 | 258.9 | 17.2 | 19.4 | 3.1 |
| 2 0 −3 | 2.4728 | 36.30 | 2 | 210.5 | 11.3 | 14.5 | 1.7 |
| 2 1 −1 | 2.4337 | 36.90 | 2 | 343.1 | 28.9 | 18.3 | 2.7 |
| 1 −3 1 | 2.4308 | 36.95 | 2 | 340.6 | 28.4 | 19.6 | 3.1 |
| 3 −2 0 | 2.3880 | 37.64 | 2 | 334.3 | 26.3 | 30.4 | 7.2 |
| 3 −1 0 | 2.3806 | 37.76 | 2 | 103.9 | 2.5 | 13.6 | 1.4 |
| 0 0 4 | 2.3243 | 38.71 | 2 | 303.4 | 20.4 | 80.5 | 48.0 |
| −3 1 2 | 2.2274 | 40.46 | 2 | 113.0 | 2.6 | 4.1 | 0.1 |
| 1 2 −3 | 2.2239 | 40.53 | 2 | 164.0 | 5.4 | 10.2 | 0.7 |
| 0 2 −4 | 2.2161 | 40.68 | 2 | 116.8 | 2.7 | 13.7 | 1.3 |
| −2 3 1 | 2.1843 | 41.30 | 2 | 132.0 | 3.3 | 9.6 | 0.6 |
| 1 −3 3 | 2.1789 | 41.41 | 2 | 112.3 | 2.4 | 121.2 | 96.5 |
| 2 1 −3 | 2.1776 | 41.43 | 2 | 331.0 | 20.8 | 123.5 | 100.0 |
| 0 3 −2 | 2.1374 | 42.25 | 2 | 119.6 | 2.6 | 5.1 | 0.2 |
| 2 1 1 | 2.1353 | 42.29 | 2 | 148.0 | 4.0 | 123.2 | 96.0 |
| −1 3 1 | 2.1301 | 42.40 | 2 | 351.2 | 22.3 | 122.8 | 94.9 |
| 3 −2 2 | 2.1272 | 42.46 | 2 | 343.5 | 21.2 | 114.3 | 82.0 |
| −3 2 2 | 2.1210 | 42.59 | 2 | 137.4 | 3.4 | 119.1 | 88.6 |
| 1 2 1 | 2.1053 | 42.92 | 2 | 171.9 | 5.2 | 19.9 | 2.4 |
| −1 2 3 | 2.1040 | 42.95 | 2 | 191.4 | 6.4 | 8.4 | 0.4 |
| 3 −3 1 | 2.0965 | 43.11 | 2 | 122.5 | 2.6 | 10.2 | 0.6 |
| 2 −3 3 | 2.0920 | 43.21 | 2 | 160.7 | 4.5 | 24.8 | 3.8 |
| 3 0 0 | 2.0831 | 43.40 | 2 | 137.0 | 3.2 | 6.1 | 0.2 |
| 1 1 3 | 2.0531 | 44.07 | 2 | 131.9 | 2.9 | 18.4 | 2.0 |
| 1 0 4 | 2.0439 | 44.28 | 2 | 130.4 | 2.8 | 3.9 | 0.1 |
| 3 −1 2 | 2.0248 | 44.72 | 2 | 182.8 | 5.4 | 20.6 | 2.4 |
| −2 1 4 | 2.0135 | 44.99 | 2 | 119.7 | 2.3 | 31.0 | 5.5 |
| 2 0 3 | 2.0018 | 45.26 | 2 | 180.0 | 5.0 | 19.4 | 2.1 |
| 0 1 4 | 1.9795 | 45.80 | 2 | 141.9 | 3.1 | 0.7 | 0.0 |
| 1 −3 4 | 1.9387 | 46.82 | 2 | 29.7 | 0.1 | 28.9 | 4.4 |
| 2 1 −4 | 1.9366 | 46.88 | 2 | 74.3 | 0.8 | 28.1 | 4.2 |
| 2 −1 4 | 1.9103 | 47.56 | 2 | 179.3 | 4.5 | 17.7 | 1.6 |
| 1 1 −5 | 1.8976 | 47.90 | 2 | 195.0 | 5.2 | 12.6 | 0.8 |
| 3 −2 3 | 1.8949 | 47.97 | 2 | 87.9 | 1.1 | 52.1 | 13.8 |
| 2 1 2 | 1.8922 | 48.04 | 2 | 6.1 | 0.0 | 31.8 | 5.1 |
| −1 3 2 | 1.8876 | 48.17 | 2 | 38.3 | 0.2 | 22.8 | 2.6 |
| 0 3 1 | 1.8818 | 48.33 | 2 | 133.6 | 2.4 | 24.8 | 3.1 |
| 0 0 5 | 1.8594 | 48.95 | 2 | 17.5 | 0.0 | 44.3 | 9.7 |
| 1 −2 5 | 1.8452 | 49.35 | 2 | 229.6 | 6.8 | 10.7 | 0.6 |
| 1 3 −2 | 1.7943 | 50.85 | 2 | 298.1 | 10.6 | 29.5 | 4.0 |
| −2 2 4 | 1.7788 | 51.32 | 2 | 169.5 | 3.4 | 4.2 | 0.1 |
| 2 0 −5 | 1.7678 | 51.66 | 2 | 230.5 | 6.1 | 43.6 | 8.5 |
| 3 −4 1 | 1.7641 | 51.78 | 2 | 225.5 | 5.8 | 16.3 | 1.2 |
| −4 1 1 | 1.7604 | 51.90 | 2 | 226.8 | 5.9 | 11.4 | 0.6 |
| 3 0 −4 | 1.7420 | 52.49 | 2 | 147.4 | 2.4 | 25.1 | 2.7 |
| 1 −4 3 | 1.7245 | 53.06 | 2 | 41.5 | 0.2 | 25.7 | 2.8 |
| −2 3 3 | 1.7176 | 53.29 | 2 | 80.1 | 0.7 | 28.1 | 3.4 |
| 1 −4 0 | 1.7110 | 53.52 | 2 | 89.1 | 0.8 | 25.2 | 2.7 |
| 1 3 0 | 1.7046 | 53.73 | 2 | 253.0 | 6.8 | 5.7 | 0.1 |
| 1 −3 5 | 1.7035 | 53.77 | 2 | 353.3 | 13.2 | 96.9 | 39.5 |
| 2 1 −5 | 1.7013 | 53.84 | 2 | 361.3 | 13.7 | 110.3 | 51.1 |
| 4 −1 1 | 1.6708 | 54.91 | 2 | 306.0 | 9.4 | 47.6 | 9.2 |
| 3 −2 4 | 1.6686 | 54.99 | 2 | 395.9 | 15.7 | 117.7 | 56.3 |
| −3 2 4 | 1.6626 | 55.20 | 2 | 388.3 | 15.0 | 111.8 | 50.4 |
| 2 1 3 | 1.6612 | 55.25 | 2 | 408.6 | 16.5 | 103.1 | 42.8 |
| −1 3 3 | 1.6573 | 55.39 | 2 | 417.1 | 17.1 | 119.8 | 57.6 |
| −3 3 3 | 1.6551 | 55.47 | 2 | 125.2 | 1.5 | 40.9 | 6.7 |
| −3 4 1 | 1.6538 | 55.52 | 2 | 311.8 | 9.5 | 58.5 | 13.7 |
| 3 −4 3 | 1.6450 | 55.85 | 2 | 280.6 | 7.6 | 35.0 | 4.9 |
| 1 3 −4 | 1.6448 | 55.85 | 2 | 295.0 | 8.4 | 52.4 | 10.9 |
| −4 1 3 | 1.6228 | 56.68 | 2 | 321.2 | 9.6 | 44.7 | 7.7 |
| 4 0 −1 | 1.5960 | 57.72 | 2 | 167.5 | 2.5 | 14.9 | 0.8 |
| 3 0 3 | 1.5830 | 58.24 | 2 | 44.6 | 0.2 | 41.1 | 6.3 |
| 4 −4 1 | 1.5802 | 58.35 | 2 | 206.3 | 3.7 | 25.2 | 2.3 |
| 3 −1 4 | 1.5735 | 58.62 | 2 | 170.1 | 2.5 | 40.1 | 5.9 |
| 0 0 6 | 1.5495 | 59.62 | 2 | 214.0 | 3.8 | 4.5 | 0.1 |
| 0 4 0 | 1.5371 | 60.15 | 2 | 227.9 | 4.2 | 50.9 | 9.1 |
| 4 0 −3 | 1.5289 | 60.51 | 2 | 222.6 | 4.0 | 53.3 | 9.9 |
| −4 4 1 | 1.5242 | 60.71 | 2 | 195.0 | 3.0 | 8.9 | 0.3 |
| 2 0 −6 | 1.5199 | 60.91 | 2 | 31.4 | 0.1 | 31.5 | 3.4 |
| 0 4 −4 | 1.5184 | 60.97 | 2 | 208.0 | 3.4 | 22.7 | 1.8 |
| 1 −3 6 | 1.4969 | 61.94 | 2 | 83.0 | 0.5 | 53.1 | 9.5 |
| 4 0 1 | 1.4908 | 62.22 | 2 | 221.6 | 3.7 | 26.0 | 2.3 |
| 2 −4 5 | 1.4845 | 62.52 | 2 | 60.9 | 0.3 | 46.3 | 7.1 |
| 3 2 −2 | 1.4796 | 62.75 | 2 | 214.0 | 3.4 | 11.0 | 0.4 |
| 0 3 −6 | 1.4774 | 62.85 | 2 | 169.8 | 2.1 | 33.6 | 3.7 |
| 1 1 5 | 1.4768 | 62.88 | 2 | 201.6 | 3.0 | 44.9 | 6.7 |
| 2 −5 2 | 1.4722 | 63.10 | 2 | 260.4 | 5.0 | 9.0 | 0.3 |
| 4 −4 3 | 1.4696 | 63.22 | 2 | 267.4 | 5.2 | 58.6 | 11.3 |
| −3 2 5 | 1.4645 | 63.47 | 2 | 43.4 | 0.1 | 30.9 | 3.1 |
| 2 1 4 | 1.4608 | 63.65 | 2 | 61.1 | 0.3 | 50.5 | 8.3 |
| 1 3 2 | 1.4583 | 63.77 | 2 | 255.4 | 4.7 | 28.1 | 2.6 |
| −2 1 6 | 1.4568 | 63.84 | 2 | 215.3 | 3.3 | 42.9 | 5.9 |
| 3 2 −3 | 1.4566 | 63.85 | 2 | 128.5 | 1.2 | 32.0 | 3.3 |
| 2 −2 6 | 1.4548 | 63.94 | 2 | 146.1 | 1.5 | 29.1 | 2.7 |
| 5 −3 0 | 1.4495 | 64.20 | 2 | 227.0 | 3.6 | 5.5 | 0.1 |
| 5 −2 0 | 1.4467 | 64.34 | 2 | 85.9 | 0.5 | 30.3 | 2.9 |
| 2 −5 0 | 1.4205 | 65.68 | 2 | 278.5 | 5.2 | 34.1 | 3.6 |
| 3 2 0 | 1.4182 | 65.80 | 2 | 290.7 | 5.7 | 30.5 | 2.9 |
| 1 4 −2 | 1.4131 | 66.06 | 2 | 336.7 | 7.5 | 172.7 | 91.9 |
| 2 3 0 | 1.4122 | 66.11 | 2 | 124.1 | 1.0 | 34.3 | 3.6 |
| −3 4 3 | 1.4107 | 66.19 | 2 | 196.0 | 2.5 | 10.9 | 0.4 |
| 0 2 5 | 1.4083 | 66.32 | 2 | 204.3 | 2.8 | 59.1 | 10.7 |
| 1 4 −3 | 1.4033 | 66.59 | 2 | 63.3 | 0.3 | 34.9 | 3.7 |
| 3 2 −4 | 1.4017 | 66.67 | 2 | 290.9 | 5.5 | 40.1 | 4.9 |
| 4 1 −2 | 1.3995 | 66.79 | 2 | 213.9 | 3.0 | 31.6 | 3.0 |
| 2 −1 6 | 1.3972 | 66.91 | 2 | 207.2 | 2.8 | 32.4 | 3.2 |
| −5 3 2 | 1.3920 | 67.20 | 2 | 270.5 | 4.7 | 28.5 | 2.4 |
| −5 1 1 | 1.3879 | 67.42 | 2 | 345.3 | 7.6 | 174.1 | 90.8 |
| 1 1 −7 | 1.3878 | 67.43 | 2 | 239.8 | 3.7 | 41.2 | 5.1 |
| 2 −5 4 | 1.3871 | 67.47 | 2 | 287.1 | 5.2 | 26.5 | 2.1 |
| 0 2 −7 | 1.3869 | 67.48 | 2 | 157.7 | 1.6 | 37.3 | 4.2 |
| 4 −5 1 | 1.3863 | 67.51 | 2 | 342.7 | 7.5 | 170.7 | 87.1 |
| 1 3 −6 | 1.3852 | 67.57 | 2 | 249.9 | 4.0 | 16.5 | 0.8 |
| 5 −3 2 | 1.3756 | 68.11 | 2 | 275.8 | 4.7 | 25.2 | 1.9 |
| 4 −5 2 | 1.3747 | 68.16 | 2 | 39.7 | 0.1 | 42.7 | 5.4 |
| −4 1 5 | 1.3745 | 68.17 | 2 | 212.1 | 2.8 | 13.2 | 0.5 |
| 5 −1 0 | 1.3704 | 68.40 | 2 | 48.4 | 0.1 | 44.9 | 5.9 |
| −3 5 1 | 1.3682 | 68.53 | 2 | 143.6 | 1.3 | 32.1 | 3.0 |
| 1 −2 7 | 1.3583 | 69.10 | 2 | 256.4 | 4.0 | 52.4 | 7.9 |
| 1 2 −7 | 1.3497 | 69.60 | 2 | 158.4 | 1.5 | 60.9 | 10.6 |
| 1 −5 0 | 1.3449 | 69.89 | 2 | 210.0 | 2.6 | 26.0 | 1.9 |

### Limits

Texture, absorption, anomalous scattering and diffuse scattering are left out. No separate long-range electric term is added to the phonons, so the splitting of longitudinal from transverse optical modes is missing at Γ and rough near it.

## Local structure and the atoms' vibrations of polymorph S12

The phonons here are calculated in the learned interatomic potential that was used for the structure search.

Total scattering and X-ray absorption fine structure see distances between atoms, blurred by vibration. Neighbours tend to move together, so the blur is less than their separate motions would give. For two atoms joined by the unit vector d, the mean square relative displacement is σ² = d·U₁·d + d·U₂·d − 2⟨(d·u₁)(d·u₂)⟩, where U is an atom's own mean square displacement and the last term is summed over all the phonons with their phases.

### Polymorph S12

The phonons are the learned potential's, from a supercell of 3306 atoms and a mesh of 8×8×6 wave vectors. Distances are those of its static structure, with no thermal expansion.

#### Near contacts

Each row is a set of contacts that symmetry makes equal, in the first shell of its two elements. Two elements are listed if their shortest distance is within 1.25 times the larger of their nearest-neighbour distances. A shell ends at the widest gap in their distances that begins within 1.35 times the shortest. σ² is in Å². The last column is the share of the two atoms' separate motion at 300 K that their moving together removes.

| Pair | Length (Å) | In the primitive cell | σ² at 20 K | σ² at 100 K | σ² at 200 K | σ² at 300 K | σ² at 450 K | σ² at 600 K | Correlation |
| --- | --- | --- | --- | --- | --- | --- | --- | --- | --- |
| Al–O | 1.808 | 1 | 0.0026 | 0.0026 | 0.0027 | 0.0029 | 0.0035 | 0.0042 | 60% |
| Al–O | 1.826 | 1 | 0.0027 | 0.0027 | 0.0029 | 0.0032 | 0.0039 | 0.0047 | 61% |
| Al–O | 1.847 | 1 | 0.0028 | 0.0029 | 0.0031 | 0.0035 | 0.0044 | 0.0054 | 62% |
| Al–O | 1.866 | 1 | 0.0031 | 0.0031 | 0.0034 | 0.0039 | 0.0050 | 0.0062 | 52% |
| Al–O | 1.873 | 1 | 0.0030 | 0.0031 | 0.0035 | 0.0040 | 0.0051 | 0.0064 | 60% |
| Al–O | 1.878 | 1 | 0.0031 | 0.0031 | 0.0034 | 0.0039 | 0.0049 | 0.0060 | 55% |
| Al–O | 1.883 | 1 | 0.0031 | 0.0032 | 0.0035 | 0.0040 | 0.0051 | 0.0063 | 53% |
| Al–O | 1.887 | 1 | 0.0031 | 0.0032 | 0.0035 | 0.0041 | 0.0052 | 0.0064 | 50% |
| Al–O | 1.890 | 1 | 0.0032 | 0.0033 | 0.0036 | 0.0041 | 0.0052 | 0.0065 | 49% |
| Al–O | 1.891 | 1 | 0.0031 | 0.0032 | 0.0034 | 0.0039 | 0.0049 | 0.0061 | 49% |
| Al–O | 1.894 | 1 | 0.0034 | 0.0034 | 0.0037 | 0.0043 | 0.0055 | 0.0069 | 51% |
| Al–O | 1.896 | 1 | 0.0031 | 0.0031 | 0.0034 | 0.0039 | 0.0049 | 0.0061 | 49% |
| Al–O | 1.896 | 1 | 0.0033 | 0.0033 | 0.0036 | 0.0042 | 0.0054 | 0.0067 | 49% |
| Al–O | 1.903 | 1 | 0.0034 | 0.0035 | 0.0039 | 0.0046 | 0.0059 | 0.0074 | 48% |
| Al–O | 1.914 | 1 | 0.0035 | 0.0035 | 0.0040 | 0.0047 | 0.0061 | 0.0077 | 46% |
| Al–O | 1.921 | 1 | 0.0036 | 0.0036 | 0.0041 | 0.0048 | 0.0063 | 0.0079 | 49% |
| Al–O | 1.927 | 1 | 0.0036 | 0.0037 | 0.0042 | 0.0051 | 0.0066 | 0.0084 | 44% |
| Al–O | 1.934 | 1 | 0.0037 | 0.0038 | 0.0044 | 0.0053 | 0.0070 | 0.0088 | 48% |
| Al–O | 1.938 | 1 | 0.0038 | 0.0039 | 0.0045 | 0.0055 | 0.0072 | 0.0092 | 43% |
| Al–O | 1.942 | 1 | 0.0037 | 0.0039 | 0.0045 | 0.0054 | 0.0071 | 0.0090 | 42% |
| Al–O | 1.944 | 1 | 0.0037 | 0.0038 | 0.0045 | 0.0054 | 0.0072 | 0.0091 | 38% |
| Al–O | 1.947 | 1 | 0.0038 | 0.0040 | 0.0045 | 0.0055 | 0.0073 | 0.0092 | 39% |
| Al–O | 1.951 | 1 | 0.0036 | 0.0037 | 0.0042 | 0.0050 | 0.0066 | 0.0083 | 42% |
| Al–O | 1.970 | 1 | 0.0041 | 0.0042 | 0.0050 | 0.0061 | 0.0081 | 0.0104 | 34% |
| Zn–O | 1.946 | 1 | 0.0027 | 0.0028 | 0.0032 | 0.0039 | 0.0052 | 0.0066 | 70% |
| Zn–O | 1.959 | 1 | 0.0027 | 0.0028 | 0.0033 | 0.0041 | 0.0054 | 0.0069 | 64% |
| Zn–O | 1.973 | 1 | 0.0028 | 0.0029 | 0.0035 | 0.0043 | 0.0057 | 0.0072 | 55% |
| Zn–O | 1.974 | 1 | 0.0028 | 0.0029 | 0.0035 | 0.0043 | 0.0057 | 0.0073 | 52% |
| Zn–O | 2.017 | 1 | 0.0032 | 0.0035 | 0.0043 | 0.0055 | 0.0075 | 0.0097 | 64% |
| Zn–O | 2.067 | 1 | 0.0035 | 0.0038 | 0.0050 | 0.0065 | 0.0091 | 0.0117 | 46% |
| Zn–O | 2.074 | 1 | 0.0038 | 0.0042 | 0.0055 | 0.0072 | 0.0101 | 0.0131 | 54% |
| Zn–O | 2.077 | 1 | 0.0033 | 0.0037 | 0.0049 | 0.0065 | 0.0090 | 0.0116 | 41% |
| Zn–O | 2.092 | 1 | 0.0037 | 0.0042 | 0.0056 | 0.0074 | 0.0104 | 0.0134 | 39% |
| Zn–O | 2.170 | 1 | 0.0044 | 0.0055 | 0.0082 | 0.0113 | 0.0162 | 0.0212 | 20% |
| W–O | 1.739 | 1 | 0.0013 | 0.0013 | 0.0013 | 0.0013 | 0.0015 | 0.0017 | 84% |
| W–O | 1.743 | 1 | 0.0013 | 0.0013 | 0.0013 | 0.0013 | 0.0014 | 0.0016 | 82% |
| W–O | 1.746 | 1 | 0.0013 | 0.0013 | 0.0013 | 0.0013 | 0.0015 | 0.0017 | 85% |
| W–O | 1.753 | 1 | 0.0013 | 0.0013 | 0.0013 | 0.0014 | 0.0015 | 0.0017 | 84% |
| W–O | 1.753 | 1 | 0.0013 | 0.0013 | 0.0013 | 0.0013 | 0.0015 | 0.0017 | 84% |
| W–O | 1.771 | 1 | 0.0013 | 0.0013 | 0.0014 | 0.0014 | 0.0016 | 0.0018 | 83% |
| W–O | 1.778 | 1 | 0.0014 | 0.0014 | 0.0015 | 0.0015 | 0.0018 | 0.0021 | 83% |
| W–O | 1.779 | 1 | 0.0014 | 0.0014 | 0.0015 | 0.0016 | 0.0018 | 0.0021 | 81% |
| W–O | 1.798 | 1 | 0.0014 | 0.0015 | 0.0015 | 0.0016 | 0.0018 | 0.0021 | 81% |
| W–O | 1.871 | 1 | 0.0017 | 0.0017 | 0.0018 | 0.0021 | 0.0025 | 0.0030 | 70% |
| W–O | 1.878 | 1 | 0.0018 | 0.0019 | 0.0021 | 0.0024 | 0.0029 | 0.0036 | 68% |
| W–O | 1.893 | 1 | 0.0023 | 0.0027 | 0.0036 | 0.0046 | 0.0063 | 0.0081 | 46% |
| W–O | 1.899 | 1 | 0.0018 | 0.0018 | 0.0020 | 0.0022 | 0.0027 | 0.0033 | 72% |
| W–O | 1.901 | 1 | 0.0019 | 0.0021 | 0.0024 | 0.0029 | 0.0037 | 0.0046 | 69% |
| W–O | 1.908 | 1 | 0.0022 | 0.0025 | 0.0030 | 0.0037 | 0.0049 | 0.0063 | 56% |
| W–O | 1.910 | 1 | 0.0018 | 0.0018 | 0.0019 | 0.0021 | 0.0026 | 0.0032 | 70% |
| W–O | 1.912 | 1 | 0.0023 | 0.0025 | 0.0031 | 0.0039 | 0.0052 | 0.0066 | 54% |
| W–O | 1.916 | 1 | 0.0018 | 0.0019 | 0.0020 | 0.0023 | 0.0029 | 0.0035 | 70% |
| W–O | 1.919 | 1 | 0.0019 | 0.0020 | 0.0022 | 0.0025 | 0.0032 | 0.0039 | 65% |
| W–O | 1.924 | 1 | 0.0019 | 0.0020 | 0.0023 | 0.0026 | 0.0033 | 0.0041 | 67% |
| W–O | 1.925 | 1 | 0.0019 | 0.0020 | 0.0022 | 0.0025 | 0.0032 | 0.0039 | 67% |
| W–O | 1.927 | 1 | 0.0021 | 0.0021 | 0.0024 | 0.0028 | 0.0036 | 0.0045 | 65% |
| W–O | 1.941 | 1 | 0.0020 | 0.0021 | 0.0024 | 0.0029 | 0.0037 | 0.0047 | 66% |
| W–O | 1.946 | 1 | 0.0027 | 0.0033 | 0.0045 | 0.0059 | 0.0083 | 0.0107 | 37% |
| W–O | 1.949 | 1 | 0.0022 | 0.0024 | 0.0029 | 0.0035 | 0.0046 | 0.0059 | 59% |
| W–O | 1.954 | 1 | 0.0022 | 0.0023 | 0.0027 | 0.0033 | 0.0043 | 0.0054 | 57% |
| W–O | 2.033 | 1 | 0.0025 | 0.0027 | 0.0034 | 0.0042 | 0.0056 | 0.0072 | 44% |
| W–O | 2.067 | 1 | 0.0028 | 0.0032 | 0.0042 | 0.0054 | 0.0074 | 0.0095 | 33% |
| W–O | 2.099 | 1 | 0.0028 | 0.0031 | 0.0039 | 0.0050 | 0.0068 | 0.0087 | 42% |
| W–O | 2.103 | 1 | 0.0029 | 0.0033 | 0.0042 | 0.0055 | 0.0075 | 0.0097 | 33% |
| W–O | 2.131 | 1 | 0.0025 | 0.0027 | 0.0033 | 0.0041 | 0.0055 | 0.0070 | 44% |
| W–O | 2.146 | 1 | 0.0027 | 0.0029 | 0.0035 | 0.0044 | 0.0060 | 0.0076 | 49% |
| W–O | 2.148 | 1 | 0.0030 | 0.0033 | 0.0040 | 0.0051 | 0.0070 | 0.0090 | 47% |
| W–O | 2.154 | 1 | 0.0027 | 0.0030 | 0.0037 | 0.0046 | 0.0063 | 0.0080 | 39% |
| W–O | 2.192 | 1 | 0.0027 | 0.0030 | 0.0038 | 0.0048 | 0.0066 | 0.0084 | 44% |
| W–O | 2.253 | 1 | 0.0030 | 0.0032 | 0.0039 | 0.0049 | 0.0067 | 0.0086 | 42% |

Where a shell is narrow, a measurement sees its thermal σ² and the static variance of its lengths added together. By kind, and split at any gap of over 0.2 Å, these are:

| Pair | Contacts in the primitive cell | Mean length (Å) | Static variance (Å²) | Thermal σ² at 20 K (Å²) | At 300 K | Range of lengths (Å) | Range of σ² at 300 K |
| --- | --- | --- | --- | --- | --- | --- | --- |
| Al–O | 24 | 1.901 | 0.0015 | 0.0033 | 0.0045 | 1.808 to 1.970 | 0.0029 to 0.0061 |
| Zn–O | 10 | 2.035 | 0.0047 | 0.0033 | 0.0061 | 1.946 to 2.170 | 0.0039 to 0.0113 |
| W–O | 36 | 1.938 | 0.0198 | 0.0021 | 0.0031 | 1.739 to 2.253 | 0.0013 to 0.0059 |

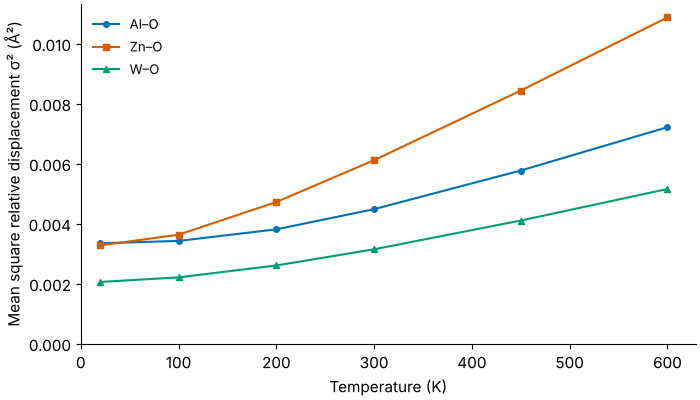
The mean σ² of each kind of near contact in S12. A stiff bond has a small value that rises slowly.

#### Pair distribution

Every pair within 13.5 Å adds a Gaussian of variance σ² at its distance. With ρᵢⱼ(r) the pairs of two elements per Å and per atom, each counted from both of its atoms, ρ the atoms per Å³ and w an element's weight, G(r) = Σ wᵢ·wⱼ·ρᵢⱼ(r)/(⟨w⟩²·r) − 4πr·ρ. Here ρ = 1/11.488. For X-rays w is taken as the atomic number, and for neutrons it is the natural element's scattering length in pymatgen's table. At 300 K, in 1/Å²:

| r (Å) | X-rays | neutrons |
| --- | --- | --- |
| 1.20 | −1.31 | −1.31 |
| 1.30 | −1.42 | −1.42 |
| 1.40 | −1.53 | −1.53 |
| 1.50 | −1.64 | −1.64 |
| 1.60 | −1.75 | −1.75 |
| 1.70 | −0.49 | −0.91 |
| 1.80 | 1.50 | 1.19 |
| 1.90 | 3.76 | 3.93 |
| 2.00 | 0.93 | 1.36 |
| 2.10 | −0.28 | −0.39 |
| 2.20 | −1.13 | −1.37 |
| 2.30 | −2.20 | −2.22 |
| 2.40 | −2.50 | −1.89 |
| 2.50 | −2.43 | −0.50 |
| 2.60 | −2.24 | 1.56 |
| 2.70 | −1.76 | 4.52 |
| 2.80 | −1.53 | 4.25 |
| 2.90 | −2.29 | 1.14 |
| 3.00 | −2.72 | −0.96 |
| 3.10 | −0.22 | −1.49 |
| 3.20 | 4.96 | −1.21 |
| 3.30 | 1.10 | −1.00 |
| 3.40 | 3.18 | −0.45 |
| 3.50 | 4.32 | −0.29 |
| 3.60 | 2.65 | −0.64 |
| 3.70 | −0.34 | −0.75 |
| 3.80 | −1.49 | 0.19 |
| 3.90 | −1.98 | −0.23 |
| 4.00 | −2.55 | −1.18 |
| 4.10 | −2.54 | −1.59 |
| 4.20 | −1.98 | −1.45 |
| 4.30 | −0.95 | −0.92 |
| 4.40 | 2.96 | 0.04 |
| 4.50 | 5.60 | 0.67 |
| 4.60 | 0.67 | 0.95 |
| 4.70 | −1.79 | 2.36 |
| 4.80 | −2.14 | 3.12 |
| 4.90 | −2.82 | 2.07 |
| 5.00 | −3.63 | 0.18 |
| 5.10 | −3.04 | −0.95 |
| 5.20 | 0.25 | −0.89 |
| 5.30 | 4.02 | −0.22 |
| 5.40 | 5.04 | 0.67 |
| 5.50 | 3.21 | 0.82 |
| 5.60 | 0.65 | 0.37 |
| 5.70 | 0.76 | 0.02 |
| 5.80 | 1.32 | −0.63 |
| 5.90 | −0.74 | −1.40 |
| 6.00 | −2.48 | −1.72 |
| 6.10 | −2.18 | −1.34 |
| 6.20 | −1.26 | −0.89 |
| 6.30 | −1.30 | −1.15 |
| 6.40 | −0.98 | −1.40 |
| 6.50 | 0.27 | −1.02 |
| 6.60 | −0.06 | −0.48 |
| 6.70 | −1.34 | 0.17 |
| 6.80 | −1.91 | 0.45 |
| 6.90 | −1.21 | 0.27 |
| 7.00 | −0.48 | 0.73 |
| 7.10 | 0.41 | 1.82 |
| 7.20 | 3.75 | 3.86 |
| 7.30 | 8.26 | 5.65 |
| 7.40 | 8.51 | 4.64 |
| 7.50 | 3.73 | 1.32 |
| 7.60 | −1.26 | −1.71 |
| 7.70 | −3.64 | −3.50 |
| 7.80 | −4.58 | −4.10 |
| 7.90 | −4.63 | −4.06 |
| 8.00 | −4.64 | −3.69 |

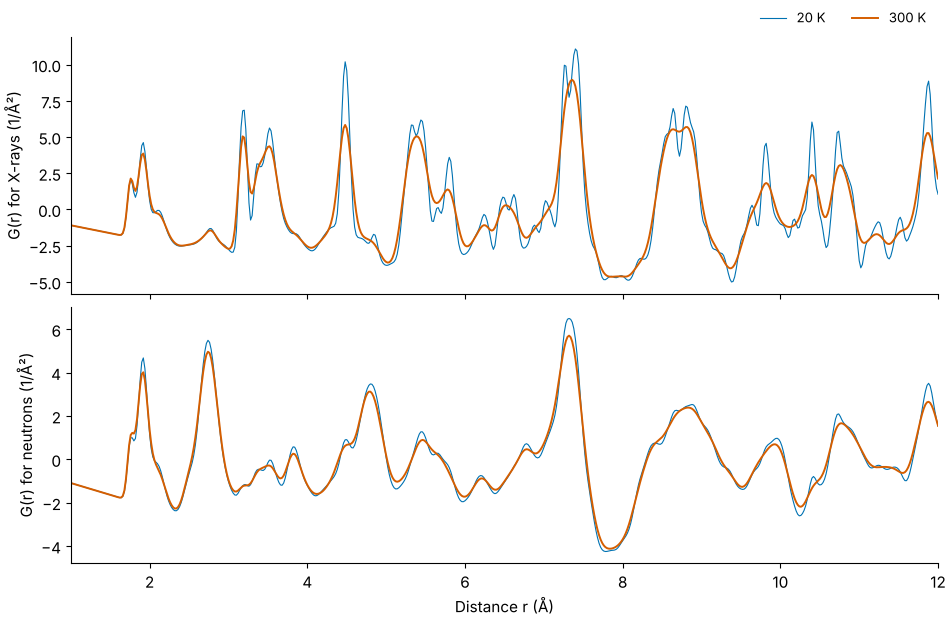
The reduced pair distribution function of S12 at 20 and 300 K, weighted for X-rays and for neutrons. The peaks' widths come from harmonic vibration alone, with no instrument's blur.

#### Kinetic energies and isotopes

An atom's kinetic energy K is half of its share of every mode's energy, and its mean force constant is its mass times its mean square angular frequency. K exceeds the classical 3kT/2 by an amount that, when hot, goes as the force constant over the mass, so among one element's sites the stiffest draws the heavy isotopes most. Modes too soft to count elsewhere are given their classical energy here. For a nominal isotope one unit heavier than the element's mean mass m, whether or not it has one, ln β = (K/kT − 3/2)/(m + 1), to first order in the mass. For the first site below at 300 K that is (60.871/25.852 − 1.5)/(16.00 + 1) = 50.27×10⁻³. Between two phases at equilibrium the difference of their 1000 ln β is the vibrational part of the fractionation, per thousand. In the heaviest elements the nucleus's size matters more.

| Element | Atoms | Nearest neighbour (Å) | K at 20 K (meV) | K at 300 K | K at 600 K | Force constant (N/m) | 1000 ln β at 300 K | At 600 K |
| --- | --- | --- | --- | --- | --- | --- | --- | --- |
| O | 1 | 1.753 | 48.881 | 60.871 | 90.406 | 348 | 50.27 | 14.62 |
| O | 1 | 1.826 | 47.739 | 58.302 | 88.390 | 287 | 44.43 | 12.33 |
| O | 1 | 1.871 | 47.480 | 58.300 | 88.449 | 289 | 44.42 | 12.39 |
| O | 1 | 1.901 | 46.531 | 57.344 | 87.818 | 271 | 42.25 | 11.68 |
| O | 1 | 1.883 | 48.099 | 58.395 | 88.425 | 287 | 44.64 | 12.37 |
| O | 1 | 1.866 | 49.502 | 59.301 | 88.944 | 301 | 46.70 | 12.96 |
| O | 1 | 1.893 | 46.175 | 57.395 | 87.847 | 272 | 42.36 | 11.71 |
| O | 1 | 1.899 | 46.542 | 57.364 | 87.790 | 270 | 42.29 | 11.64 |
| O | 1 | 1.778 | 47.031 | 58.708 | 88.839 | 301 | 45.35 | 12.84 |
| O | 1 | 1.908 | 46.688 | 57.682 | 88.006 | 276 | 43.02 | 11.89 |
| O | 1 | 1.954 | 46.596 | 57.397 | 87.802 | 270 | 42.37 | 11.66 |
| O | 1 | 1.878 | 48.160 | 58.768 | 88.677 | 294 | 45.49 | 12.65 |
| O | 1 | 1.887 | 46.976 | 57.475 | 87.856 | 272 | 42.55 | 11.72 |
| O | 1 | 1.771 | 48.126 | 59.835 | 89.626 | 325 | 47.92 | 13.73 |
| O | 1 | 1.891 | 49.237 | 58.539 | 88.375 | 284 | 44.97 | 12.31 |
| O | 1 | 1.878 | 47.337 | 57.732 | 88.010 | 276 | 43.13 | 11.89 |
| O | 1 | 1.808 | 48.328 | 58.643 | 88.587 | 292 | 45.20 | 12.55 |
| O | 1 | 1.890 | 45.772 | 56.475 | 87.235 | 254 | 40.27 | 11.01 |
| O | 1 | 1.798 | 45.314 | 57.618 | 88.217 | 285 | 42.87 | 12.13 |
| O | 1 | 1.743 | 44.819 | 58.391 | 88.949 | 308 | 44.63 | 12.96 |
| O | 1 | 1.739 | 45.509 | 58.743 | 89.154 | 314 | 45.43 | 13.20 |
| O | 1 | 1.779 | 44.026 | 57.068 | 87.965 | 279 | 41.62 | 11.84 |
| O | 1 | 1.753 | 45.778 | 59.008 | 89.290 | 317 | 46.03 | 13.35 |
| O | 1 | 1.746 | 45.457 | 59.000 | 89.355 | 320 | 46.02 | 13.42 |
| O | 1 | 2.067 | 46.001 | 56.276 | 87.050 | 248 | 39.82 | 10.80 |
| O | 1 | 1.944 | 46.945 | 56.957 | 87.451 | 259 | 41.37 | 11.26 |
| Al | 1 | 1.847 | 38.011 | 51.470 | 84.338 | 297 | 17.55 | 4.69 |
| Al | 1 | 1.808 | 40.360 | 53.221 | 85.373 | 345 | 19.97 | 5.40 |
| Al | 1 | 1.866 | 37.741 | 51.274 | 84.224 | 292 | 17.27 | 4.61 |
| Al | 1 | 1.873 | 36.964 | 50.867 | 84.005 | 283 | 16.71 | 4.46 |
| Zn | 1 | 1.946 | 16.600 | 41.669 | 79.043 | 156 | 1.68 | 0.43 |
| Zn | 1 | 1.959 | 16.524 | 41.600 | 79.006 | 152 | 1.64 | 0.42 |
| W | 1 | 1.753 | 18.664 | 43.651 | 80.243 | 816 | 1.02 | 0.28 |
| W | 1 | 1.746 | 17.815 | 43.158 | 79.944 | 722 | 0.92 | 0.25 |
| W | 1 | 1.743 | 19.172 | 43.989 | 80.442 | 878 | 1.09 | 0.30 |
| W | 1 | 1.753 | 18.994 | 43.668 | 80.237 | 813 | 1.02 | 0.28 |
| W | 1 | 1.779 | 17.586 | 43.022 | 79.854 | 692 | 0.89 | 0.24 |
| W | 1 | 1.739 | 18.021 | 43.290 | 80.026 | 748 | 0.94 | 0.26 |

### Limits

The motion is harmonic, so the peaks are symmetric. These values have no error bar of their own. No separate long-range electric term is added to the phonons, so the splitting of longitudinal from transverse optical modes is missing at Γ and rough near it.

## Optical properties of Al2ZnW3O13 in polymorph S12

It is one ordered structure, in space group P1.

#### Set-up

The cell has 38 atoms, and these vectors in Å, which fix the axes x, y and z and all fractional coordinates: a₁ = (7.2807, -0.0032, -0.0002); a₂ = (-3.5655, 6.4472, 0.0017); a₃ = (-0.5527, -3.0446, 9.2781). The ground state is that of r²SCAN+rVV10 in VASP, at 600 eV on a 3×3×2 mesh, with 276 valence electrons.

```
       N       E                     dE             d eps       ncg     rms          rms(c)
DAV:   1    -0.607729040532E+03   -0.60773E+03   -0.99988E+00  5728   0.271E+01    0.103E+02
DAV:   2    -0.607567464342E+03    0.16158E+00   -0.93724E-01  6000   0.228E+01    0.640E+01
DAV:   3    -0.607600796235E+03   -0.33332E-01   -0.20359E-01  6464   0.115E+01    0.237E+00
DAV:   4    -0.607569393517E+03    0.31403E-01   -0.72376E-02  6328   0.586E+00    0.629E-01
DAV:   5    -0.607570393462E+03   -0.99995E-03   -0.22183E-02  5872   0.650E-01    0.110E+00
DAV:   6    -0.607570368024E+03    0.25438E-04   -0.15890E-03  6440   0.415E-01    0.225E-01
DAV:   7    -0.607570573705E+03   -0.20568E-03   -0.64748E-04  5952   0.135E-01    0.752E-02
DAV:   8    -0.607570610026E+03   -0.36321E-04   -0.70978E-05  4360   0.885E-02    0.608E-02
DAV:   9    -0.607570599557E+03    0.10469E-04   -0.23416E-05  2616   0.444E-02
   1 F= -.60757060E+03 E0= -.60757060E+03  d E =-.266439E-16
```

Its density was then held while many empty bands were found on other meshes. ε₂ is the sum of the squared dipoles of all the vertical transitions at each energy, integrated by tetrahedra, and ε₁ follows from it by the Kramers–Kronig relation. This treats electrons and holes as independent, so it has no excitons, no local fields and no transitions that need a phonon. These are the optical run's main settings.

```
ENCUT = 600
NBANDS = 271
ISMEAR = -5
SIGMA = 0.03
METAGGA = R2SCAN
LUSE_VDW = True
BPARAM = 11.95
CPARAM = 0.0093
ICHARG = 11
LOPTICS = True
OMEGAMAX = 120
NEDOS = 12001
CSHIFT = 1e-06
```

#### Convergence

On the 3×3×2 mesh VASP's real part begins with the static tensor:

```
  frequency dependent      REAL DIELECTRIC FUNCTION (independent particle, no local field effects) density-density
     E(ev)        X           Y           Z          XY          YZ          ZX
    0.000000    4.833228    4.627406    4.787296   -0.006246    0.067396   -0.137608
```

On the 4×4×3 mesh VASP's real part begins with the static tensor:

```
  frequency dependent      REAL DIELECTRIC FUNCTION (independent particle, no local field effects) density-density
     E(ev)        X           Y           Z          XY          YZ          ZX
    0.000000    4.830124    4.624092    4.783819   -0.005502    0.067298   -0.137981
```

| Mesh | Distinct points | Bands | Complete to (eV) | Least direct gap (eV) | ε₁(0) along x | Along y | Along z | Mean |
| --- | --- | --- | --- | --- | --- | --- | --- | --- |
| 3×3×2 | 10 | 272 | 24.9 | 3.279 | 4.833 | 4.627 | 4.787 | 4.749 |
| 4×4×3 | 26 | 272 | 24.6 | 3.243 | 4.830 | 4.624 | 4.784 | 4.746 |

A run is complete up to its top band's lowest level, measured from the valence top. VASP rounds the number of bands up to suit its processors, so two meshes can have unlike numbers. The finer mesh is the one used from here on. As a check, the static limit was also summed directly from the dipoles at the mesh's points, as ε = 1 + (8π e²/V) Σ w r²/ΔE, where r² is the squared dipole as a mean over x, y and z, with e² = 14.400 eV Å, V = 435.44 Å³ and w each point's weight with its spins. That gives 4.743, against 4.746 from VASP. Up to 22 eV, where both runs are complete, this sum is 4.580 on the coarser mesh and 4.580 on the finer. The table shows how this sum and the oscillator strengths build up with the transitions' energy.

| Up to (eV) | ε₁(0) so far | Electrons' worth of strength |
| --- | --- | --- |
| 4 | 1.134 | 0.60 |
| 5 | 1.774 | 4.81 |
| 6 | 2.524 | 11.88 |
| 7 | 2.861 | 16.31 |
| 8 | 3.060 | 19.84 |
| 9 | 3.262 | 24.48 |
| 10 | 3.508 | 31.50 |
| 11 | 3.726 | 39.07 |
| 12 | 3.877 | 45.35 |
| 14 | 4.076 | 55.86 |
| 16 | 4.234 | 67.07 |
| 18 | 4.375 | 79.92 |
| 20 | 4.491 | 93.09 |
| 22 | 4.580 | 105.47 |
| 24 | 4.643 | 115.95 |
| 26 | 4.677 | 122.55 |
| 28 | 4.691 | 125.82 |
| 30 | 4.697 | 127.27 |
| all | 4.743 | 156.60 |

A complete set of bands would give about the cell's 276 electrons, so 119 are missing, all in transitions above 24.6 eV. One electron's strength at the energy ΔE adds (4π e² ħ²/mV)/ΔE² = 3.17 eV²/ΔE² to the static permittivity. So the permittivity here is too low, by at most 119 × 3.17/24.6² = 0.62, and by less as far as those transitions lie higher.

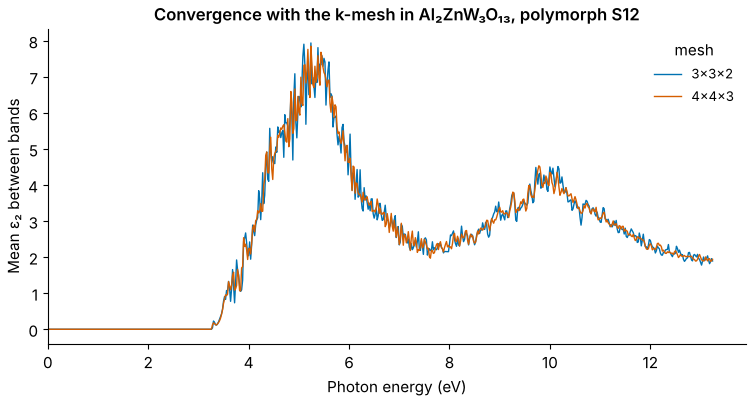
The mean ε₂ of transitions between bands on each k-mesh, as calculated, with no shift and no further smoothing.

#### The gap

The band edges were sought on the finer mesh and in a further run at the held density, at Γ and at the band edges' own points. These are VASP's levels in eV round the gap, where the edges and the least direct gap lie.

```
 k-point     1 :       0.5000    0.5000    0.0000
  band No.  band energies     occupation
    137       3.3486      2.00000
    138       3.6200      2.00000
    139       6.8634      0.00000
    140       7.0780      0.00000
 k-point     2 :       0.0000    0.5000    0.3333
  band No.  band energies     occupation
    137       3.4737      2.00000
    138       3.5385      2.00000
    139       6.8183      0.00000
    140       7.1243      0.00000
```

So r²SCAN+rVV10 has the valence top at (0.5, 0.5, 0) and the conduction bottom at (0, 0.5, 0.333), and its gap is 6.8183 − 3.6200 = 3.198 eV. The least direct gap is 3.243 eV, at (0.5, 0.5, 0).

A semilocal functional tends to make gaps too narrow, so the levels were calculated again in the hybrid HSE06. A gap needs fewer k-points than a spectrum does. It was run at 500 eV on a 2×2×2 mesh, with the band edges' own points added at no weight where the mesh lacks them. r²SCAN was run first with the same settings and no rVV10, to give the starting orbitals and a gap to compare with.

```
 k-point     4 :       0.5000    0.5000    0.0000
  band No.  band energies     occupation
    137       3.3621      2.00000
    138       3.6357      2.00000
    139       6.8777      0.00000
    140       7.0921      0.00000
 k-point     7 :       0.0000    0.5000    0.5000
  band No.  band energies     occupation
    137       3.5007      2.00000
    138       3.5549      2.00000
    139       6.8317      0.00000
    140       7.1370      0.00000
```

Its gap is 6.8317 − 3.6357 = 3.196 eV, and its least direct gap among these few points 3.242 eV. The hybrid then took these settings and cycles.

```
ENCUT = 500
NBANDS = 160
GGA = PE
LHFCALC = True
HFSCREEN = 0.20787
PRECFOCK = Fast
```

```
       N       E                     dE             d eps       ncg     rms          rms(c)
DAV:   1    -0.389591861064E+03   -0.38959E+03   -0.64215E+00  4400   0.470E+01    0.143E+02
DAV:   2    -0.389620797718E+03   -0.28937E-01   -0.93757E-01  4816   0.801E+00    0.139E+02
DAV:   3    -0.389570170185E+03    0.50628E-01   -0.11273E-01  4544   0.419E+00    0.118E+02
DAV:   4    -0.389558421324E+03    0.11749E-01   -0.42303E-02  4864   0.146E+00    0.917E+01
DAV:   5    -0.389553442197E+03    0.49791E-02   -0.11382E-02  4944   0.525E-01    0.686E+01
DAV:   6    -0.389551821077E+03    0.16211E-02   -0.35359E-03  2944   0.343E-01    0.514E+01
DAV:   7    -0.389551261856E+03    0.55922E-03   -0.11247E-03  2016   0.259E-01    0.385E+01
DAV:   8    -0.389551024085E+03    0.23777E-03   -0.10852E-03  1872   0.181E-01
   1 F= -.38955102E+03 E0= -.38955102E+03  d E =-.102535E-38
```

These are its levels at every point that was run.

```
 k-point     1 :       0.0000    0.0000    0.0000
  band No.  band energies     occupation
    137       2.6513      2.00000
    138       2.7051      2.00000
    139       7.1629      0.00000
    140       7.4175      0.00000
 k-point     2 :       0.5000    0.0000    0.0000
  band No.  band energies     occupation
    137       2.6200      2.00000
    138       2.7793      2.00000
    139       7.2482      0.00000
    140       7.3659      0.00000
 k-point     3 :       0.0000    0.5000    0.0000
  band No.  band energies     occupation
    137       2.6854      2.00000
    138       2.7859      2.00000
    139       7.1331      0.00000
    140       7.4712      0.00000
 k-point     4 :       0.5000    0.5000    0.0000
  band No.  band energies     occupation
    137       2.6181      2.00000
    138       2.8647      2.00000
    139       7.1690      0.00000
    140       7.4169      0.00000
 k-point     5 :       0.0000    0.0000    0.5000
  band No.  band energies     occupation
    137       2.6314      2.00000
    138       2.6358      2.00000
    139       7.1725      0.00000
    140       7.4239      0.00000
 k-point     6 :       0.5000    0.0000    0.5000
  band No.  band energies     occupation
    137       2.6255      2.00000
    138       2.8423      2.00000
    139       7.2584      0.00000
    140       7.3680      0.00000
 k-point     7 :       0.0000    0.5000    0.5000
  band No.  band energies     occupation
    137       2.7112      2.00000
    138       2.8143      2.00000
    139       7.1247      0.00000
    140       7.4633      0.00000
 k-point     8 :       0.5000    0.5000    0.5000
  band No.  band energies     occupation
    137       2.6429      2.00000
    138       2.8184      2.00000
    139       7.1639      0.00000
    140       7.4212      0.00000
 k-point     9 :       0.0000    0.5000    0.3333
  band No.  band energies     occupation
    137       2.7062      2.00000
    138       2.8061      2.00000
    139       7.1268      0.00000
    140       7.4650      0.00000
```

The valence top lies at (0.5, 0.5, 0) and the conduction bottom at (0, 0.5, 0.5), so the gap is 7.1247 − 2.8647 = 4.260 eV. Among these points the least direct gap is 4.304 eV, at (0.5, 0.5, 0). At the same settings the hybrid thus changes the gap by +1.064 eV. Those settings, with no rVV10, a lower cutoff and fewer points, take the gap from r²SCAN+rVV10's 3.198 to 3.196 eV, which no error bar here covers. Against the gap of the spectrum's own bands, HSE06's lies 4.2600 − 3.1983 = 1.0617 eV higher. Moving all their empty levels up by that puts their least direct gap at 3.243 + 1.062 = 4.31 eV.

For an error bar both were run again on a 2×2×1 mesh. First r²SCAN, then HSE06:

```
 k-point     4 :       0.5000    0.5000    0.0000
  band No.  band energies     occupation
    137       3.3624      2.00000
    138       3.6366      2.00000
    139       6.8792      0.00000
    140       7.0936      0.00000
 k-point     5 :       0.0000    0.5000    0.3333
  band No.  band energies     occupation
    137       3.4897      2.00000
    138       3.5534      2.00000
    139       6.8354      0.00000
    140       7.1395      0.00000
```

```
 k-point     4 :       0.5000    0.5000    0.0000
  band No.  band energies     occupation
    137       2.6165      2.00000
    138       2.8634      2.00000
    139       7.1707      0.00000
    140       7.4194      0.00000
 k-point     5 :       0.0000    0.5000    0.3333
  band No.  band energies     occupation
    137       2.7089      2.00000
    138       2.8084      2.00000
    139       7.1269      0.00000
    140       7.4651      0.00000
```

Here the gaps are 6.8354 − 3.6366 = 3.199 eV and 7.1269 − 2.8634 = 4.264 eV, so the hybrid's change is +1.065 eV. HSE06's gaps on the two meshes differ by |4.2600 − 4.2635| = 0.0035 eV.

Heavy atoms' orbitals make up part of the band edges, so r²SCAN was also run with spinors and spin–orbit coupling, self-consistently on a 2×2×2 mesh with the band edges' own points added. Without the coupling it gave edges that are already printed above. These are the edges with it, where each level holds one electron.

```
 k-point     4 :       0.5000    0.5000    0.0000
  band No.  band energies     occupation
    273       3.3629      1.00000
    274       3.3629      1.00000
    275       3.6412      1.00000
    276       3.6412      1.00000
    277       6.8248      0.00000
    278       6.8248      0.00000
    279       7.0265      0.00000
    280       7.0265      0.00000
 k-point     7 :       0.0000    0.5000    0.5000
  band No.  band energies     occupation
    273       3.4998      1.00000
    274       3.4998      1.00000
    275       3.5592      1.00000
    276       3.5592      1.00000
    277       6.7820      0.00000
    278       6.7820      0.00000
    279       7.0741      0.00000
    280       7.0741      0.00000
```

The gap goes from 6.8317 − 3.6357 = 3.196 eV to 6.7820 − 3.6412 = 3.141 eV, a change of -0.055 eV. Added to HSE06's gap, that gives 4.20 eV. The spectrum below leaves the coupling out.

#### Which transitions are allowed

A transition's oscillator strength along an axis is f = ΔE |r|² / (ħ²/2m), with r the dipole between its two states, read from VASP's file WAVEDER. It is added up over degenerate levels, for one spin. ħ²/2m is 3.810 eV Å². Here and below, physical constants are CODATA's. V1 is the highest filled band and C1 the lowest empty one. Here a transition counts as allowed if f reaches 0.05 along some axis, as forbidden if it stays under 0.001, and as weak in between. These are the lowest at the points of the further run, among those from at most the 11 highest filled bands to at most the 7 lowest empty ones, with r²SCAN+rVV10's own energies.

At (0.5, 0.5, 0):

| ΔE (eV) | From | To | r² along x, y, z (Å²) | f along x | f along y | f along z | Kind |
| --- | --- | --- | --- | --- | --- | --- | --- |
| 3.243 | V1 (O p 91%) | C1 (W d 73% and O p 22%) | 0.0053, 0.0042, 0.0009 | 0.0045 | 0.0035 | 0.0008 | weak |
| 3.458 | V1 (O p 91%) | C2 (W d 73% and O p 23%) | 0.0024, 0.0026, 0.0045 | 0.0022 | 0.0023 | 0.0041 | weak |
| 3.515 | V2 (O p 95%) | C1 (W d 73% and O p 22%) | 0.0263, 0.0297, 0.0001 | 0.0243 | 0.0274 | 0.0001 | weak |
| 3.546 | V3 (O p 82% and Zn d 13%) | C1 (W d 73% and O p 22%) | 0.0000, 0.0168, 0.0000 | 0.0000 | 0.0156 | 0.0000 | weak |
| 3.590 | V4 (O p 96%) | C1 (W d 73% and O p 22%) | 0.0155, 0.0097, 0.1146 | 0.0146 | 0.0092 | 0.1080 | allowed |
| 3.654 | V1 (O p 91%) | C3 (W d 72% and O p 22%) | 0.0219, 0.0007, 0.0005 | 0.0210 | 0.0007 | 0.0004 | weak |
| 3.674 | V5 (O p 91%) | C1 (W d 73% and O p 22%) | 0.0179, 0.0148, 0.0077 | 0.0173 | 0.0142 | 0.0074 | weak |
| 3.693 | V6 (O p 92%) | C1 (W d 73% and O p 22%) | 0.0087, 0.0292, 0.0017 | 0.0084 | 0.0283 | 0.0016 | weak |
| 3.729 | V2 (O p 95%) | C2 (W d 73% and O p 23%) | 0.0572, 0.0057, 0.0455 | 0.0560 | 0.0056 | 0.0445 | allowed |
| 3.761 | V3 (O p 82% and Zn d 13%) | C2 (W d 73% and O p 23%) | 0.0006, 0.0001, 0.0000 | 0.0006 | 0.0001 | 0.0000 | forbidden |
| 3.771 | V7 (O p 94%) | C1 (W d 73% and O p 22%) | 0.0012, 0.0004, 0.0024 | 0.0012 | 0.0004 | 0.0024 | weak |
| 3.805 | V4 (O p 96%) | C2 (W d 73% and O p 23%) | 0.0042, 0.0383, 0.0117 | 0.0042 | 0.0382 | 0.0117 | weak |

At (0, 0.5, 0.333):

| ΔE (eV) | From | To | r² along x, y, z (Å²) | f along x | f along y | f along z | Kind |
| --- | --- | --- | --- | --- | --- | --- | --- |
| 3.280 | V1 (O p 93%) | C1 (W d 75% and O p 20%) | 0.0026, 0.0564, 0.0007 | 0.0022 | 0.0485 | 0.0006 | weak |
| 3.345 | V2 (O p 87%) | C1 (W d 75% and O p 20%) | 0.0016, 0.0172, 0.0061 | 0.0014 | 0.0151 | 0.0053 | weak |
| 3.494 | V3 (O p 89%) | C1 (W d 75% and O p 20%) | 0.0129, 0.0149, 0.0132 | 0.0118 | 0.0136 | 0.0121 | weak |
| 3.568 | V4 (O p 89%) | C1 (W d 75% and O p 20%) | 0.0090, 0.0071, 0.0022 | 0.0084 | 0.0066 | 0.0021 | weak |
| 3.586 | V1 (O p 93%) | C2 (W d 72% and O p 25%) | 0.0118, 0.0050, 0.0395 | 0.0111 | 0.0047 | 0.0372 | weak |
| 3.630 | V5 (O p 93%) | C1 (W d 75% and O p 20%) | 0.0494, 0.0004, 0.0726 | 0.0471 | 0.0004 | 0.0692 | allowed |
| 3.651 | V2 (O p 87%) | C2 (W d 72% and O p 25%) | 0.0021, 0.0034, 0.0131 | 0.0020 | 0.0032 | 0.0126 | weak |
| 3.730 | V6 (O p 94%) | C1 (W d 75% and O p 20%) | 0.0169, 0.0321, 0.0096 | 0.0166 | 0.0314 | 0.0094 | weak |
| 3.745 | V1 (O p 93%) | C3 (W d 72% and O p 22%) | 0.0018, 0.0741, 0.0041 | 0.0017 | 0.0729 | 0.0040 | allowed |
| 3.775 | V7 (O p 92%) | C1 (W d 75% and O p 20%) | 0.0259, 0.0202, 0.0184 | 0.0257 | 0.0200 | 0.0182 | weak |
| 3.800 | V3 (O p 89%) | C2 (W d 72% and O p 25%) | 0.0084, 0.0022, 0.0049 | 0.0084 | 0.0022 | 0.0049 | weak |
| 3.810 | V2 (O p 87%) | C3 (W d 72% and O p 22%) | 0.0028, 0.0292, 0.0016 | 0.0028 | 0.0292 | 0.0016 | weak |

At Γ:

| ΔE (eV) | From | To | r² along x, y, z (Å²) | f along x | f along y | f along z | Kind |
| --- | --- | --- | --- | --- | --- | --- | --- |
| 3.386 | V1 (O p 90%) | C1 (W d 74% and O p 20%) | 0.0047, 0.0001, 0.0060 | 0.0042 | 0.0001 | 0.0054 | weak |
| 3.442 | V2 (O p 87%) | C1 (W d 74% and O p 20%) | 0.0129, 0.0253, 0.0199 | 0.0116 | 0.0229 | 0.0180 | weak |
| 3.486 | V3 (O p 91%) | C1 (W d 74% and O p 20%) | 0.0339, 0.0219, 0.0425 | 0.0310 | 0.0201 | 0.0389 | weak |
| 3.596 | V4 (O p 92%) | C1 (W d 74% and O p 20%) | 0.0262, 0.0096, 0.0002 | 0.0248 | 0.0090 | 0.0002 | weak |
| 3.610 | V1 (O p 90%) | C2 (W d 73% and O p 23%) | 0.0000, 0.0028, 0.0010 | 0.0000 | 0.0027 | 0.0010 | weak |
| 3.614 | V5 (O p 96%) | C1 (W d 74% and O p 20%) | 0.0045, 0.0470, 0.0069 | 0.0042 | 0.0446 | 0.0065 | weak |
| 3.666 | V2 (O p 87%) | C2 (W d 73% and O p 23%) | 0.0128, 0.0008, 0.0470 | 0.0123 | 0.0008 | 0.0452 | weak |
| 3.710 | V3 (O p 91%) | C2 (W d 73% and O p 23%) | 0.0131, 0.0681, 0.0033 | 0.0127 | 0.0663 | 0.0032 | allowed |
| 3.745 | V6 (O p 88%) | C1 (W d 74% and O p 20%) | 0.0182, 0.0095, 0.0251 | 0.0179 | 0.0093 | 0.0246 | weak |
| 3.792 | V7 (O p 93%) | C1 (W d 74% and O p 20%) | 0.0144, 0.0515, 0.0126 | 0.0143 | 0.0512 | 0.0126 | allowed |
| 3.803 | V1 (O p 90%) | C3 (W d 74% and O p 17%) | 0.0041, 0.0248, 0.0031 | 0.0041 | 0.0248 | 0.0031 | weak |
| 3.820 | V4 (O p 92%) | C2 (W d 73% and O p 23%) | 0.0044, 0.0039, 0.0234 | 0.0044 | 0.0040 | 0.0235 | weak |

The lowest transition, at (0.5, 0.5, 0), goes from O p 91% to W d 73% and O p 22%. It is weak, with f = 0.005 along x. The lowest allowed one at the points listed lies 0.347 eV higher, at (0.5, 0.5, 0).

#### The spectrum

These are rows of VASP's imaginary part, every 0.1 eV and then every 0.5, on the 4×4×3 mesh, from just under the gap, before any shift.

```
  frequency dependent IMAGINARY DIELECTRIC FUNCTION (independent particle, no local field effects) density-density
     E(ev)      X         Y         Z        XY        YZ        ZX
    3.000000    0.000000    0.000000    0.000000    0.000000    0.000000    0.000000
    3.100000    0.000000    0.000000    0.000000    0.000000    0.000000    0.000000
    3.200000    0.000000    0.000000    0.000000    0.000000    0.000000    0.000000
    3.300000    0.098916    0.348890    0.084135   -0.038854    0.061047   -0.050760
    3.400000    0.068048    0.388261    0.101687    0.059914    0.099587   -0.008255
    3.500000    0.386087    1.097069    0.711262    0.052931    0.280260   -0.173725
    3.600000    1.321675    0.761174    2.066486    0.004047   -0.108927   -1.181606
    3.700000    1.771745    0.942535    2.633568    0.298245    0.335142    1.324164
    3.800000    1.352866    2.169934    1.071688   -0.568923    0.573779   -0.547201
    3.900000    2.394658    3.306942    2.234299   -0.556927    0.481732   -0.175146
    4.000000    2.598449    2.318098    2.176799   -0.315977    0.390890    0.284307
    4.100000    3.243652    2.853563    2.890369    0.432244    0.225362   -0.035354
    4.200000    3.210861    2.799617    3.548628   -0.580377    0.152663    0.004332
    4.300000    4.564058    3.344656    4.731721   -1.110745   -0.080012   -0.123311
    4.400000    4.528797    3.278392    4.800983   -0.609019    0.108805   -0.229346
    4.500000    4.839831    4.223732    5.330392   -0.036826    0.299154   -0.650999
    4.600000    5.415938    4.147914    5.960990   -0.319167    0.437358   -0.028240
    4.700000    5.730278    5.500639    6.357713   -0.188165    0.726470    0.091487
    4.800000    4.923564    5.119962    4.689843    0.032888    0.665747   -0.456895
    4.900000    5.121882    4.884654    6.242046   -0.463591   -0.065197   -0.199331
    5.000000    5.777590    5.541792    6.658050   -0.834697    0.743545   -0.457790
    5.100000    7.899217    6.204075    7.960476   -0.894161    0.364649   -1.265579
    5.200000    7.399938    5.691823    7.409911   -0.837984    0.445778   -1.052446
    5.300000    7.356167    5.007434    7.301347   -0.584877    0.213643   -0.274071
    5.400000    7.477464    5.839686    7.857686   -0.602094   -0.035461   -0.799309
    5.500000    7.416172    5.856988    7.753670    0.045688    0.378953    0.097862
    5.600000    7.585567    6.185697    7.057579    0.460134    0.456921    0.184104
    5.700000    6.145595    4.897075    6.147586    0.363515    0.203476   -0.222890
    5.800000    6.038841    4.886005    5.662564   -0.019256    0.397802    0.012476
    5.900000    5.897843    4.776803    4.916181    0.410768    0.048023   -0.432186
    6.000000    5.022758    4.472369    4.461751    0.300099    0.012769   -0.671287
    6.100000    4.948002    4.801410    3.927301    0.424678   -0.270981   -0.223858
    6.200000    4.208179    3.916459    3.076956    0.418442    0.042394   -0.125036
    6.300000    3.991421    3.790654    2.831268    0.106451   -0.047508   -0.140481
    6.400000    3.583818    3.678637    2.880862    0.491315   -0.032651   -0.317573
    6.500000    3.588889    3.608324    2.752449    0.624497    0.008722   -0.314810
    6.600000    3.262731    3.200399    2.843995    0.115276    0.000810   -0.246978
    6.700000    3.642715    3.446990    2.749425    0.373349    0.142743   -0.129691
    6.800000    2.801651    2.693501    2.369773    0.212218    0.010014    0.004656
    6.900000    3.337956    3.130953    2.789577    0.157067    0.072489   -0.005426
    7.000000    2.489477    2.326795    2.136242    0.323756   -0.047129   -0.006885
    7.100000    2.999440    2.578013    2.560762    0.513147   -0.066670   -0.142323
    7.200000    2.668449    2.510934    2.279908    0.426543   -0.151175   -0.100719
    7.300000    2.280737    2.369337    2.199367    0.534252   -0.039784   -0.073252
    7.400000    2.121284    2.288831    2.187426    0.341584    0.023799   -0.134421
    7.500000    2.533522    2.541643    2.559227    0.368715   -0.038798   -0.142456
    7.600000    1.936837    2.201706    1.880736    0.260589    0.077508   -0.073437
    7.700000    2.037593    2.189853    2.051397    0.181093   -0.042781   -0.224490
    7.800000    2.399751    2.403935    2.359439    0.211907   -0.196370   -0.199196
    7.900000    2.271492    2.418694    2.082309    0.384880   -0.059041   -0.235098
    8.000000    2.214726    2.388625    2.098796    0.053872   -0.141585   -0.071078
    8.100000    2.639682    2.825486    2.596818   -0.001159    0.061366    0.057061
    8.200000    2.364538    2.271140    2.228481    0.011724    0.095052   -0.047551
    8.300000    2.576916    2.561323    2.635697   -0.222010   -0.120759    0.070117
    8.400000    2.611969    2.378887    2.638445    0.105628    0.038311    0.064878
    8.500000    2.480740    2.325439    2.323551    0.067866    0.191773    0.112293
    8.600000    2.617598    2.801764    2.848107    0.025981    0.219521    0.334755
    8.700000    2.921378    2.838013    2.629957    0.026265    0.124803    0.128509
    8.800000    2.757447    2.906418    2.430778   -0.009411    0.122942    0.141202
    8.900000    2.886124    3.466429    2.836231   -0.014198    0.173121    0.247589
    9.000000    3.107798    3.600443    3.504634   -0.186301    0.260933    0.084389
    9.100000    2.886992    3.813281    2.931910   -0.028928    0.298207    0.083502
    9.200000    3.350584    3.582254    2.996793   -0.018067    0.070171    0.145840
    9.300000    3.862818    3.867730    3.098643   -0.213848   -0.228013    0.100606
    9.400000    3.605106    3.832254    2.850971    0.032313   -0.094943    0.027152
    9.500000    3.990128    3.612092    2.827114   -0.194993   -0.282827    0.085421
    9.600000    4.144401    4.444162    3.342156    0.015816   -0.272870    0.174232
    9.700000    4.034415    4.104594    3.511894   -0.204391   -0.145484    0.276997
    9.800000    4.686238    4.712247    4.030271   -0.091712   -0.375147    0.447752
    9.900000    4.136252    4.321892    3.613773   -0.142883   -0.090027   -0.054395
   10.000000    4.669544    4.567080    3.971798   -0.361679   -0.083808   -0.154791
   10.100000    3.995062    3.902171    3.780233   -0.113574   -0.045509   -0.285349
   10.200000    3.583192    3.772555    3.690107   -0.130228   -0.033070   -0.199460
   10.300000    3.940031    3.781368    3.777757   -0.078842   -0.026169   -0.191220
   10.400000    3.836431    3.715376    3.679628   -0.117981    0.063928   -0.131201
   10.500000    3.559406    3.830198    3.746261    0.026723    0.103072   -0.262403
   10.600000    3.187310    3.335580    3.288682    0.062027    0.031852   -0.233309
   10.700000    3.345991    3.225646    3.457118    0.079131   -0.027356   -0.319226
   10.800000    3.117061    3.266352    3.366657    0.126532   -0.091321   -0.232432
   10.900000    3.052334    3.136203    3.463788    0.111341   -0.213046   -0.310957
   11.000000    2.856182    2.931822    3.561975    0.222703   -0.054799   -0.217719
   11.100000    2.943479    2.936288    3.394039    0.148397   -0.032460   -0.157041
   11.200000    2.540513    2.639277    3.477563    0.217081   -0.145933   -0.010250
   11.300000    2.672450    2.606371    3.351980    0.174422   -0.057860   -0.045800
   11.400000    2.542651    2.427582    3.632394    0.192557    0.004285   -0.062028
   11.500000    2.503482    2.465579    3.427691    0.238065    0.039089   -0.047167
   11.600000    2.358086    2.292024    3.245180    0.143264   -0.075470   -0.050901
   11.700000    2.143828    2.232996    2.973342    0.184215   -0.098862    0.016241
   11.800000    2.231893    2.249183    3.099812    0.201991   -0.087891   -0.082026
   11.900000    2.001386    2.214895    2.689270    0.201247   -0.089673   -0.028031
   12.000000    2.048413    2.319422    2.696717    0.075938   -0.201571   -0.218733
   12.100000    1.913943    2.121557    2.568558    0.055348   -0.171764   -0.097312
   12.200000    2.210603    2.162409    2.702719    0.151478   -0.149343   -0.172929
   12.300000    1.909574    2.048135    2.357523    0.086952   -0.043163    0.002247
   12.400000    1.943422    2.112915    2.256987    0.057882    0.021541   -0.154503
   12.500000    1.982590    2.146423    2.416851    0.044915   -0.134314    0.010826
   12.600000    1.933102    2.090648    2.178533    0.047429   -0.061340    0.052890
   12.700000    1.929657    2.077310    2.001661    0.138670   -0.026532   -0.011803
   12.800000    2.026862    2.054690    2.003250    0.079798   -0.024381   -0.010649
   12.900000    1.803039    1.945371    1.887920    0.005789   -0.080727   -0.038223
   13.000000    1.985339    2.054325    1.922492   -0.027796   -0.065611   -0.041417
   13.100000    2.035854    2.089434    1.953873   -0.087391   -0.119402   -0.035691
   13.200000    1.906643    1.917784    1.813351   -0.083839   -0.113736    0.011526
   13.500000    2.056170    2.037756    1.834064    0.019806   -0.031816    0.007916
   14.000000    1.954810    2.032592    1.651116    0.086547   -0.065398   -0.040472
   14.500000    1.919750    2.016783    1.735477    0.011614    0.015494    0.017277
   15.000000    1.822454    2.011982    1.784089    0.121029   -0.017144   -0.026154
   15.500000    1.816097    1.944050    1.912168    0.031502    0.006231    0.014174
   16.000000    2.023254    1.884883    2.006886    0.058981    0.039697    0.018881
   16.500000    1.917847    1.853449    1.938967   -0.011129    0.012904    0.021246
   17.000000    1.828125    1.817404    1.799270    0.001529   -0.038542    0.018282
   17.500000    1.924522    1.826239    1.881665   -0.044061   -0.019219    0.009483
   18.000000    1.903819    1.883478    1.862811    0.020983   -0.012295   -0.038383
   18.500000    1.786268    1.801899    1.771114   -0.051648   -0.022121   -0.057726
   19.000000    1.636984    1.696141    1.665523   -0.004326   -0.004009    0.011145
   19.500000    1.676804    1.621119    1.660437    0.006781    0.035388    0.003277
   20.000000    1.529375    1.618442    1.665475   -0.035472    0.043591    0.039385
   20.500000    1.379916    1.447642    1.439593   -0.033089    0.100265    0.027261
   21.000000    1.398012    1.382645    1.422377   -0.087922    0.039909   -0.022951
   21.500000    1.573539    1.479926    1.362050   -0.046279    0.049484    0.013339
   22.000000    1.520021    1.575214    1.494253    0.005318    0.049947    0.054147
   22.500000    1.301286    1.346361    1.455498   -0.001687    0.022316    0.058230
   23.000000    1.068690    1.048712    1.059394   -0.015678    0.029258    0.081121
   23.500000    0.922933    0.941697    0.919593    0.006238    0.001518    0.041515
```

Every transition under 30 eV was moved up by the 1.062 eV that brings the gap to HSE06's, with its dipole kept, and ε₁ was found again. That takes the mean static permittivity from 4.75 to 4.27, with principal values from 4.14 to 4.44.

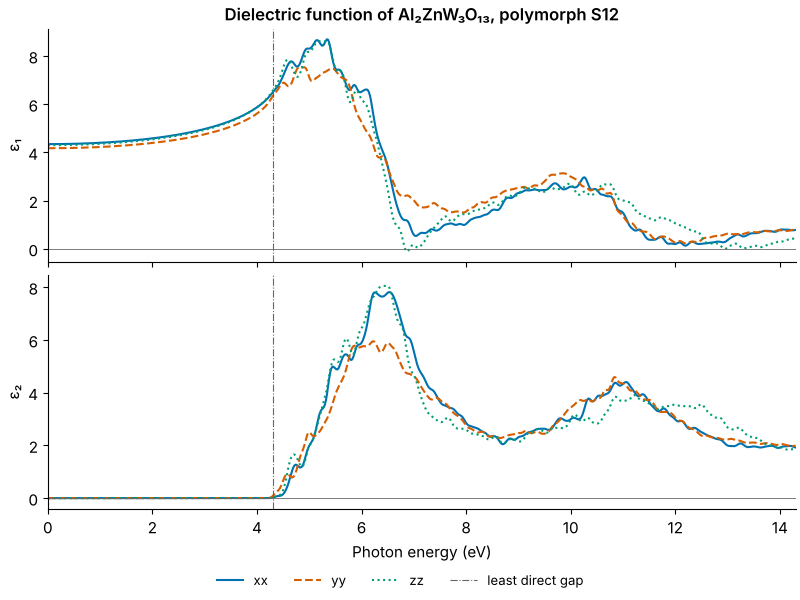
The real (top) and imaginary (bottom) diagonal parts of the dielectric tensor from independent transitions in r²SCAN+rVV10, moved up by 1.06 eV to HSE06's gap, smoothed by 0.05 eV.

The table gives the tensor that results, in the axes above, each value as a mean over 0.02 eV. The complex index is n + ik = √ε, the absorption coefficient is α = 4πk/λ, and the reflectance face on is |(√ε − 1)/(√ε + 1)|². In the table n, k and α are those of the mean of the tensor's diagonal, and R is the mean over its three principal polarisations.

| Energy (eV) | ε₁ xx | ε₁ yy | ε₁ zz | ε₁ xy | ε₁ xz | ε₁ yz | ε₂ xx | ε₂ yy | ε₂ zz | ε₂ xy | ε₂ xz | ε₂ yz | n | k | α (1/µm) | R (%) |
| --- | --- | --- | --- | --- | --- | --- | --- | --- | --- | --- | --- | --- | --- | --- | --- | --- |
| 0.0 | 4.34 | 4.17 | 4.30 | 0.00 | -0.11 | 0.05 | 0.00 | 0.00 | 0.00 | 0.00 | 0.00 | 0.00 | 2.067 | 0.000 | 0.00 | 12.1 |
| 0.5 | 4.36 | 4.18 | 4.31 | 0.00 | -0.12 | 0.05 | 0.00 | 0.00 | 0.00 | 0.00 | 0.00 | 0.00 | 2.070 | 0.000 | 0.00 | 12.1 |
| 1.0 | 4.40 | 4.22 | 4.35 | 0.00 | -0.12 | 0.06 | 0.00 | 0.00 | 0.00 | 0.00 | 0.00 | 0.00 | 2.079 | 0.000 | 0.00 | 12.3 |
| 1.5 | 4.47 | 4.29 | 4.43 | 0.00 | -0.12 | 0.06 | 0.00 | 0.00 | 0.00 | 0.00 | 0.00 | 0.00 | 2.097 | 0.000 | 0.00 | 12.5 |
| 2.0 | 4.58 | 4.39 | 4.54 | -0.01 | -0.13 | 0.06 | 0.00 | 0.00 | 0.00 | 0.00 | 0.00 | 0.00 | 2.122 | 0.000 | 0.00 | 12.9 |
| 2.5 | 4.74 | 4.54 | 4.70 | -0.01 | -0.14 | 0.07 | 0.00 | 0.00 | 0.00 | 0.00 | 0.00 | 0.00 | 2.158 | 0.000 | 0.00 | 13.4 |
| 3.0 | 4.97 | 4.75 | 4.93 | -0.01 | -0.15 | 0.08 | 0.00 | 0.00 | 0.00 | 0.00 | 0.00 | 0.00 | 2.210 | 0.000 | 0.00 | 14.2 |
| 3.4 | 5.23 | 4.99 | 5.20 | -0.02 | -0.17 | 0.09 | 0.00 | 0.00 | 0.00 | 0.00 | 0.00 | 0.00 | 2.267 | 0.000 | 0.00 | 15.0 |
| 3.5 | 5.31 | 5.07 | 5.28 | -0.02 | -0.17 | 0.10 | 0.00 | 0.00 | 0.00 | 0.00 | 0.00 | 0.00 | 2.285 | 0.000 | 0.00 | 15.3 |
| 3.6 | 5.40 | 5.15 | 5.37 | -0.02 | -0.18 | 0.10 | 0.00 | 0.00 | 0.00 | 0.00 | 0.00 | 0.00 | 2.304 | 0.000 | 0.00 | 15.6 |
| 3.7 | 5.49 | 5.24 | 5.48 | -0.03 | -0.18 | 0.11 | 0.00 | 0.00 | 0.00 | 0.00 | 0.00 | 0.00 | 2.325 | 0.000 | 0.00 | 15.9 |
| 3.8 | 5.60 | 5.35 | 5.59 | -0.03 | -0.19 | 0.12 | 0.00 | 0.00 | 0.00 | 0.00 | 0.00 | 0.00 | 2.348 | 0.000 | 0.00 | 16.2 |
| 3.9 | 5.73 | 5.47 | 5.72 | -0.03 | -0.20 | 0.13 | 0.00 | 0.00 | 0.00 | 0.00 | 0.00 | 0.00 | 2.374 | 0.000 | 0.00 | 16.6 |
| 4.0 | 5.87 | 5.61 | 5.87 | -0.03 | -0.21 | 0.14 | 0.00 | 0.00 | 0.00 | 0.00 | 0.00 | 0.00 | 2.404 | 0.000 | 0.00 | 17.0 |
| 4.1 | 6.03 | 5.77 | 6.04 | -0.04 | -0.23 | 0.15 | 0.00 | 0.00 | 0.00 | 0.00 | 0.00 | 0.00 | 2.439 | 0.000 | 0.00 | 17.5 |
| 4.2 | 6.22 | 5.99 | 6.26 | -0.04 | -0.25 | 0.17 | 0.00 | 0.00 | 0.00 | 0.00 | 0.00 | 0.00 | 2.481 | 0.000 | 0.00 | 18.1 |
| 4.3 | 6.48 | 6.33 | 6.54 | -0.05 | -0.29 | 0.22 | 0.00 | 0.00 | 0.00 | 0.00 | 0.00 | 0.00 | 2.540 | 0.000 | 0.00 | 18.9 |
| 4.4 | 6.72 | 6.50 | 6.87 | 0.01 | -0.29 | 0.24 | 0.09 | 0.22 | 0.08 | 0.01 | -0.04 | 0.04 | 2.588 | 0.025 | 1.10 | 19.6 |
| 4.5 | 7.17 | 7.01 | 7.48 | -0.02 | -0.40 | 0.29 | 0.07 | 0.65 | 0.17 | 0.11 | 0.00 | 0.16 | 2.688 | 0.056 | 2.55 | 21.0 |
| 4.6 | 7.64 | 6.57 | 8.00 | -0.15 | -0.56 | 0.10 | 0.47 | 1.06 | 1.30 | -0.04 | -0.37 | 0.45 | 2.726 | 0.173 | 8.07 | 21.6 |
| 4.7 | 7.70 | 7.11 | 7.25 | -0.05 | 0.69 | 0.31 | 1.21 | 0.65 | 1.45 | 0.10 | -0.84 | -0.10 | 2.720 | 0.203 | 9.68 | 21.8 |
| 4.8 | 7.42 | 7.79 | 7.05 | -0.27 | -0.39 | 0.14 | 0.92 | 1.51 | 0.93 | 0.13 | -0.25 | 0.09 | 2.732 | 0.205 | 9.97 | 21.8 |
| 4.9 | 8.36 | 7.62 | 8.03 | -0.23 | -0.04 | 0.09 | 0.93 | 1.42 | 0.84 | -0.26 | 0.00 | 0.01 | 2.835 | 0.188 | 9.34 | 23.1 |
| 5.0 | 8.09 | 6.92 | 8.05 | 0.06 | -0.07 | 0.20 | 2.06 | 2.79 | 2.21 | -0.07 | -0.17 | 0.34 | 2.804 | 0.420 | 21.28 | 23.5 |
| 5.1 | 8.42 | 7.07 | 8.60 | 0.18 | -0.31 | -0.03 | 2.00 | 2.20 | 2.11 | 0.12 | 0.06 | 0.30 | 2.857 | 0.368 | 19.01 | 23.8 |
| 5.2 | 8.67 | 7.10 | 8.72 | -0.64 | -0.41 | 0.02 | 3.58 | 2.33 | 3.04 | 0.31 | 0.24 | 0.10 | 2.903 | 0.514 | 27.09 | 25.0 |
| 5.3 | 8.46 | 7.19 | 8.45 | -0.49 | -0.33 | -0.06 | 3.47 | 2.97 | 3.96 | -0.89 | -0.01 | 0.07 | 2.897 | 0.598 | 32.13 | 25.4 |
| 5.4 | 8.61 | 7.59 | 8.66 | 0.27 | -0.36 | 0.21 | 5.74 | 3.30 | 5.25 | -0.36 | 0.01 | -0.28 | 2.987 | 0.797 | 43.63 | 27.7 |
| 5.5 | 7.11 | 7.50 | 6.95 | 0.16 | -0.61 | 0.25 | 5.45 | 4.55 | 5.89 | -0.83 | 0.18 | -0.18 | 2.838 | 0.933 | 52.02 | 27.4 |
| 5.6 | 7.54 | 7.06 | 7.43 | 0.09 | -0.46 | 0.41 | 5.19 | 4.42 | 5.17 | -0.03 | -0.52 | 0.39 | 2.845 | 0.866 | 49.16 | 26.7 |
| 5.7 | 6.89 | 7.06 | 6.62 | 0.15 | -0.46 | 0.39 | 5.39 | 5.02 | 6.30 | -0.18 | -0.57 | 0.13 | 2.801 | 0.994 | 57.45 | 27.4 |
| 5.8 | 6.36 | 6.53 | 5.85 | -0.10 | -0.44 | 0.10 | 4.64 | 5.76 | 5.31 | -0.06 | -0.21 | 1.03 | 2.683 | 0.976 | 57.38 | 26.0 |
| 5.9 | 7.12 | 5.89 | 7.07 | -0.31 | -0.38 | -0.41 | 6.64 | 6.41 | 6.40 | -0.76 | -0.03 | -0.11 | 2.830 | 1.145 | 68.50 | 29.1 |
| 6.0 | 6.49 | 4.97 | 5.61 | -0.27 | -0.54 | 0.05 | 5.62 | 5.66 | 6.30 | -0.25 | 0.16 | 0.35 | 2.632 | 1.113 | 67.70 | 27.1 |
| 6.1 | 6.63 | 5.01 | 6.00 | -0.12 | -0.91 | -0.38 | 6.87 | 6.34 | 7.48 | -1.18 | -0.53 | 0.29 | 2.734 | 1.262 | 78.04 | 29.5 |
| 6.2 | 5.90 | 4.58 | 4.76 | 0.26 | -0.52 | -0.14 | 7.73 | 5.70 | 7.18 | -1.16 | -1.16 | 0.42 | 2.610 | 1.316 | 82.73 | 29.0 |
| 6.3 | 4.86 | 4.10 | 4.97 | 0.73 | 0.17 | -0.47 | 8.37 | 6.24 | 8.57 | -0.85 | -1.45 | 0.12 | 2.613 | 1.478 | 94.40 | 31.2 |
| 6.4 | 3.99 | 3.93 | 3.45 | 0.85 | 0.22 | -0.17 | 7.33 | 5.30 | 8.02 | -0.83 | -0.77 | 0.45 | 2.413 | 1.426 | 92.51 | 29.4 |
| 6.5 | 3.69 | 3.53 | 3.11 | 1.19 | 0.69 | -0.47 | 8.20 | 6.34 | 8.26 | -0.11 | -0.81 | -0.07 | 2.428 | 1.566 | 103.16 | 31.8 |
| 6.6 | 2.41 | 2.90 | 1.04 | 0.88 | 0.36 | -0.09 | 7.88 | 5.43 | 7.47 | -0.18 | -0.09 | -0.05 | 2.163 | 1.602 | 107.15 | 31.3 |
| 6.7 | 1.76 | 2.27 | 1.04 | 0.66 | 0.16 | -0.19 | 6.99 | 4.90 | 6.22 | 0.19 | 0.21 | 0.29 | 1.995 | 1.513 | 102.76 | 29.1 |
| 6.8 | 1.11 | 1.97 | 0.13 | 0.62 | -0.04 | -0.39 | 6.65 | 4.91 | 6.97 | 0.36 | -0.04 | 0.30 | 1.915 | 1.612 | 111.11 | 30.9 |
| 6.9 | 1.41 | 2.25 | -0.16 | 0.76 | -0.26 | -0.43 | 6.01 | 4.67 | 4.81 | 0.39 | -0.31 | 0.17 | 1.797 | 1.437 | 100.46 | 28.1 |
| 7.0 | 0.71 | 2.29 | 0.34 | 0.35 | -0.09 | -0.38 | 5.70 | 4.58 | 4.85 | 0.40 | -0.72 | 0.06 | 1.772 | 1.424 | 101.01 | 27.4 |
| 7.1 | 0.39 | 1.49 | -0.20 | 0.42 | 0.45 | -0.35 | 4.72 | 4.32 | 3.94 | 0.28 | -0.35 | -0.04 | 1.570 | 1.379 | 99.24 | 26.8 |
| 7.2 | 0.76 | 1.83 | 0.33 | 0.25 | 0.17 | -0.22 | 4.72 | 3.76 | 3.61 | 0.48 | -0.21 | -0.15 | 1.601 | 1.260 | 91.93 | 23.6 |
| 7.3 | 0.78 | 1.68 | 0.67 | 0.19 | 0.12 | -0.17 | 4.08 | 3.70 | 3.20 | 0.16 | -0.34 | -0.08 | 1.557 | 1.175 | 86.92 | 21.5 |
| 7.4 | 0.72 | 2.07 | 0.95 | 0.42 | 0.20 | -0.19 | 4.12 | 3.73 | 3.07 | 0.24 | -0.27 | -0.20 | 1.595 | 1.140 | 85.49 | 20.9 |
| 7.5 | 0.72 | 1.66 | 1.13 | 0.26 | 0.15 | -0.05 | 3.77 | 3.82 | 3.03 | 0.53 | -0.39 | -0.16 | 1.565 | 1.131 | 85.98 | 20.3 |
| 7.6 | 1.09 | 1.88 | 1.54 | -0.10 | 0.27 | 0.06 | 3.51 | 3.56 | 2.97 | 0.27 | -0.33 | 0.03 | 1.608 | 1.040 | 80.12 | 18.5 |
| 7.7 | 1.08 | 1.57 | 0.99 | 0.27 | 0.35 | 0.01 | 3.31 | 3.28 | 3.05 | 0.18 | -0.35 | 0.13 | 1.524 | 1.053 | 82.17 | 18.7 |
| 7.8 | 0.96 | 1.79 | 1.43 | 0.13 | 0.21 | -0.13 | 3.20 | 2.96 | 2.56 | 0.50 | -0.07 | 0.05 | 1.520 | 0.956 | 75.56 | 16.3 |
| 7.9 | 1.08 | 1.51 | 1.42 | 0.10 | 0.25 | -0.12 | 3.40 | 3.29 | 2.89 | 0.06 | -0.29 | 0.08 | 1.549 | 1.031 | 82.52 | 18.1 |
| 8.0 | 1.04 | 1.48 | 1.53 | 0.35 | 0.20 | -0.21 | 2.64 | 2.58 | 2.50 | 0.26 | -0.04 | 0.02 | 1.459 | 0.882 | 71.49 | 14.8 |
| 8.1 | 1.22 | 1.86 | 1.59 | 0.18 | 0.08 | -0.23 | 3.06 | 2.96 | 2.69 | 0.59 | -0.06 | -0.06 | 1.557 | 0.933 | 76.61 | 15.9 |
| 8.2 | 1.30 | 1.84 | 1.55 | 0.09 | 0.18 | -0.15 | 2.51 | 2.31 | 2.42 | 0.42 | 0.06 | -0.07 | 1.490 | 0.810 | 67.32 | 13.1 |
| 8.3 | 1.56 | 2.13 | 1.87 | 0.06 | 0.04 | 0.03 | 2.49 | 2.61 | 2.41 | 0.40 | -0.12 | -0.12 | 1.577 | 0.794 | 66.79 | 13.2 |
| 8.4 | 1.28 | 1.78 | 1.62 | -0.17 | 0.05 | 0.01 | 2.65 | 2.41 | 2.23 | 0.54 | -0.10 | 0.12 | 1.491 | 0.814 | 69.33 | 13.2 |
| 8.5 | 1.66 | 2.15 | 1.88 | -0.15 | 0.20 | -0.12 | 2.56 | 2.48 | 2.44 | 0.41 | -0.20 | -0.01 | 1.586 | 0.786 | 67.74 | 13.3 |
| 8.6 | 1.50 | 2.11 | 1.75 | -0.27 | 0.12 | -0.03 | 2.38 | 2.23 | 2.42 | 0.35 | -0.13 | 0.01 | 1.539 | 0.761 | 66.33 | 12.6 |
| 8.7 | 1.93 | 2.45 | 2.09 | -0.22 | 0.09 | -0.13 | 2.05 | 2.38 | 2.08 | 0.21 | -0.21 | -0.03 | 1.615 | 0.672 | 59.28 | 11.4 |
| 8.8 | 2.21 | 2.46 | 2.25 | -0.19 | 0.22 | -0.10 | 2.35 | 2.47 | 2.19 | 0.17 | -0.21 | 0.00 | 1.672 | 0.699 | 62.31 | 12.4 |
| 8.9 | 2.03 | 2.38 | 2.07 | -0.19 | 0.24 | 0.02 | 2.12 | 2.44 | 2.31 | 0.29 | -0.18 | -0.10 | 1.630 | 0.703 | 63.46 | 12.2 |
| 9.0 | 2.34 | 2.46 | 2.25 | -0.40 | 0.35 | -0.04 | 2.43 | 2.59 | 2.26 | 0.26 | -0.17 | -0.07 | 1.693 | 0.717 | 65.38 | 13.1 |
| 9.1 | 2.41 | 2.64 | 2.57 | -0.30 | 0.41 | 0.11 | 2.24 | 2.39 | 2.08 | 0.05 | 0.01 | -0.11 | 1.722 | 0.650 | 59.92 | 12.2 |
| 9.2 | 2.43 | 2.45 | 2.54 | -0.23 | 0.21 | 0.04 | 2.42 | 2.36 | 2.52 | -0.07 | -0.01 | 0.22 | 1.724 | 0.705 | 65.77 | 12.9 |
| 9.3 | 2.53 | 2.71 | 2.54 | -0.25 | 0.32 | -0.09 | 2.64 | 2.61 | 2.61 | 0.06 | 0.02 | -0.12 | 1.772 | 0.739 | 69.70 | 14.0 |
| 9.4 | 2.36 | 2.49 | 2.25 | 0.01 | 0.25 | 0.15 | 2.76 | 2.59 | 2.86 | -0.14 | 0.24 | -0.01 | 1.730 | 0.791 | 75.39 | 14.4 |
| 9.5 | 2.42 | 2.79 | 2.33 | -0.10 | 0.28 | 0.16 | 2.69 | 2.52 | 2.50 | 0.15 | 0.06 | 0.13 | 1.747 | 0.735 | 70.81 | 13.7 |
| 9.6 | 2.61 | 3.19 | 2.70 | -0.15 | 0.36 | 0.06 | 2.56 | 2.56 | 2.52 | 0.06 | 0.21 | 0.30 | 1.822 | 0.698 | 67.96 | 13.8 |
| 9.7 | 2.77 | 3.01 | 2.34 | -0.20 | 0.05 | -0.15 | 2.84 | 2.83 | 2.71 | -0.06 | 0.27 | 0.09 | 1.815 | 0.768 | 75.55 | 14.8 |
| 9.8 | 2.59 | 3.17 | 2.51 | -0.16 | 0.08 | -0.06 | 3.25 | 3.02 | 2.76 | 0.00 | 0.15 | 0.16 | 1.849 | 0.814 | 80.88 | 15.8 |
| 9.9 | 2.48 | 3.20 | 2.65 | -0.16 | 0.10 | -0.09 | 3.04 | 3.40 | 2.73 | -0.04 | 0.28 | 0.20 | 1.858 | 0.822 | 82.51 | 15.9 |
| 10.0 | 2.70 | 2.97 | 2.80 | -0.24 | -0.08 | -0.10 | 2.97 | 3.39 | 2.95 | -0.17 | 0.26 | 0.16 | 1.873 | 0.828 | 83.91 | 16.2 |
| 10.1 | 2.50 | 2.94 | 2.24 | -0.02 | -0.06 | -0.23 | 3.03 | 3.53 | 3.18 | -0.08 | 0.13 | 0.13 | 1.830 | 0.888 | 90.86 | 16.8 |
| 10.2 | 2.79 | 2.53 | 2.28 | -0.03 | 0.01 | -0.42 | 3.02 | 3.84 | 2.82 | -0.09 | 0.04 | 0.24 | 1.821 | 0.886 | 91.62 | 16.7 |
| 10.3 | 3.10 | 2.76 | 2.48 | -0.22 | 0.01 | -0.56 | 3.85 | 3.71 | 3.05 | -0.11 | 0.17 | -0.14 | 1.907 | 0.928 | 96.84 | 18.1 |
| 10.4 | 2.42 | 2.41 | 2.21 | 0.11 | -0.09 | -0.27 | 3.60 | 3.45 | 2.86 | 0.08 | -0.01 | -0.24 | 1.788 | 0.923 | 97.27 | 17.0 |
| 10.5 | 2.56 | 2.41 | 2.40 | -0.15 | 0.04 | -0.28 | 3.86 | 3.85 | 2.75 | -0.15 | -0.02 | 0.00 | 1.833 | 0.951 | 101.22 | 17.8 |
| 10.6 | 2.31 | 2.85 | 2.83 | 0.05 | 0.01 | -0.24 | 3.56 | 3.66 | 2.81 | -0.19 | 0.10 | -0.29 | 1.862 | 0.898 | 96.50 | 17.2 |
| 10.7 | 2.12 | 2.06 | 2.60 | -0.07 | 0.01 | -0.05 | 3.86 | 3.91 | 3.22 | -0.03 | 0.16 | -0.22 | 1.812 | 1.010 | 109.58 | 18.9 |
| 10.8 | 2.22 | 2.47 | 2.67 | 0.04 | -0.17 | -0.21 | 4.26 | 4.65 | 3.75 | -0.17 | 0.31 | -0.33 | 1.915 | 1.101 | 120.56 | 21.1 |
| 10.9 | 1.41 | 1.41 | 1.90 | 0.04 | -0.56 | 0.18 | 4.15 | 4.21 | 3.67 | 0.03 | 0.08 | -0.25 | 1.714 | 1.170 | 129.21 | 21.7 |
| 11.0 | 1.51 | 1.18 | 1.95 | -0.07 | -0.32 | 0.09 | 4.43 | 4.42 | 3.67 | -0.35 | -0.12 | -0.05 | 1.732 | 1.206 | 134.44 | 22.3 |
| 11.1 | 0.93 | 0.79 | 1.84 | 0.21 | -0.26 | 0.07 | 4.43 | 4.22 | 3.62 | -0.34 | -0.25 | -0.13 | 1.651 | 1.239 | 139.38 | 23.0 |
| 11.2 | 0.87 | 1.18 | 1.83 | 0.27 | -0.16 | 0.11 | 4.35 | 4.43 | 4.20 | -0.08 | -0.19 | 0.04 | 1.704 | 1.270 | 144.13 | 23.8 |
| 11.3 | 0.91 | 0.83 | 1.43 | 0.09 | -0.06 | 0.04 | 3.86 | 4.01 | 3.80 | -0.17 | -0.13 | -0.09 | 1.596 | 1.220 | 139.73 | 22.5 |
| 11.4 | 0.45 | 0.66 | 1.35 | 0.27 | -0.11 | -0.03 | 4.10 | 3.72 | 3.68 | -0.10 | -0.11 | -0.06 | 1.539 | 1.245 | 143.80 | 23.2 |
| 11.5 | 0.25 | 0.61 | 1.20 | 0.29 | -0.17 | 0.05 | 3.59 | 3.77 | 3.53 | 0.06 | -0.19 | 0.14 | 1.481 | 1.227 | 142.98 | 23.0 |
| 11.6 | 0.33 | 0.27 | 1.08 | 0.24 | -0.07 | -0.15 | 3.45 | 3.50 | 3.48 | 0.10 | -0.16 | -0.06 | 1.429 | 1.217 | 143.03 | 22.8 |
| 11.7 | 0.59 | 0.46 | 1.34 | 0.24 | -0.12 | -0.10 | 3.18 | 3.22 | 3.27 | 0.15 | -0.27 | 0.14 | 1.435 | 1.123 | 133.13 | 20.4 |
| 11.8 | 0.32 | 0.47 | 1.25 | 0.26 | 0.01 | -0.23 | 3.59 | 3.29 | 3.59 | 0.20 | -0.39 | -0.15 | 1.455 | 1.199 | 143.42 | 22.3 |
| 11.9 | 0.30 | 0.44 | 1.28 | 0.16 | 0.01 | -0.19 | 3.10 | 3.26 | 3.55 | 0.15 | -0.27 | -0.16 | 1.422 | 1.163 | 140.23 | 21.6 |
| 12.0 | 0.04 | 0.13 | 0.96 | 0.20 | 0.15 | 0.06 | 2.97 | 3.02 | 3.55 | 0.21 | -0.21 | -0.19 | 1.337 | 1.189 | 144.61 | 22.7 |
| 12.1 | 0.40 | 0.42 | 1.00 | 0.07 | 0.16 | 0.01 | 2.94 | 2.93 | 3.51 | 0.19 | -0.26 | -0.05 | 1.376 | 1.135 | 139.20 | 20.7 |
| 12.2 | 0.05 | 0.20 | 0.94 | 0.14 | 0.22 | -0.11 | 2.73 | 2.78 | 3.55 | 0.29 | -0.12 | -0.15 | 1.312 | 1.150 | 142.20 | 21.8 |
| 12.3 | 0.38 | 0.38 | 0.81 | 0.02 | 0.09 | 0.08 | 2.59 | 2.62 | 3.52 | 0.20 | -0.15 | -0.15 | 1.319 | 1.103 | 137.52 | 20.0 |
| 12.4 | 0.15 | 0.25 | 0.71 | 0.01 | 0.14 | 0.07 | 2.70 | 2.55 | 3.27 | 0.15 | -0.03 | 0.00 | 1.271 | 1.117 | 140.33 | 20.8 |
| 12.5 | 0.25 | 0.36 | 0.58 | 0.04 | 0.16 | 0.03 | 2.52 | 2.31 | 3.70 | 0.20 | 0.04 | 0.09 | 1.279 | 1.113 | 141.03 | 20.5 |
| 12.6 | 0.20 | 0.42 | 0.22 | -0.03 | 0.07 | -0.10 | 2.41 | 2.47 | 3.29 | 0.30 | -0.06 | 0.07 | 1.228 | 1.109 | 141.56 | 20.5 |
| 12.7 | 0.29 | 0.56 | 0.19 | -0.03 | 0.07 | -0.11 | 2.33 | 2.26 | 3.12 | 0.15 | -0.04 | -0.09 | 1.212 | 1.060 | 136.42 | 19.3 |
| 12.8 | 0.35 | 0.56 | 0.29 | -0.02 | 0.00 | -0.09 | 2.26 | 2.31 | 3.10 | 0.20 | -0.05 | -0.12 | 1.222 | 1.046 | 135.66 | 18.8 |
| 12.9 | 0.28 | 0.57 | 0.03 | -0.06 | 0.05 | -0.06 | 2.17 | 2.20 | 3.06 | 0.18 | -0.08 | -0.08 | 1.181 | 1.049 | 137.17 | 19.1 |
| 13.0 | 0.35 | 0.65 | 0.09 | -0.16 | -0.03 | -0.09 | 1.92 | 2.18 | 2.56 | 0.17 | -0.09 | -0.12 | 1.143 | 0.971 | 127.88 | 17.3 |
| 13.1 | 0.45 | 0.56 | 0.12 | -0.12 | 0.13 | 0.01 | 1.93 | 2.19 | 2.51 | 0.02 | -0.13 | -0.15 | 1.145 | 0.966 | 128.25 | 17.2 |
| 13.2 | 0.69 | 0.64 | 0.25 | 0.00 | 0.08 | 0.06 | 2.05 | 2.27 | 2.79 | 0.15 | -0.08 | -0.15 | 1.215 | 0.975 | 130.45 | 16.9 |
| 13.3 | 0.44 | 0.62 | -0.04 | -0.08 | 0.17 | 0.10 | 1.96 | 2.10 | 2.47 | 0.15 | -0.08 | -0.15 | 1.127 | 0.965 | 130.12 | 17.4 |
| 13.4 | 0.61 | 0.70 | 0.10 | -0.11 | 0.03 | 0.11 | 1.91 | 2.12 | 2.40 | 0.06 | -0.04 | 0.08 | 1.155 | 0.928 | 126.05 | 16.2 |
| 13.5 | 0.64 | 0.68 | 0.13 | -0.10 | 0.20 | -0.09 | 1.99 | 2.11 | 2.22 | 0.09 | -0.11 | -0.07 | 1.150 | 0.917 | 125.49 | 16.0 |
| 13.6 | 0.63 | 0.63 | 0.01 | -0.10 | 0.13 | 0.06 | 1.91 | 2.03 | 2.27 | 0.01 | -0.02 | -0.10 | 1.126 | 0.921 | 126.89 | 16.3 |
| 13.7 | 0.76 | 0.76 | 0.08 | -0.01 | 0.03 | 0.05 | 1.94 | 2.07 | 2.04 | 0.08 | 0.00 | -0.04 | 1.144 | 0.882 | 122.46 | 15.2 |
| 13.8 | 0.74 | 0.72 | 0.23 | -0.13 | 0.05 | 0.01 | 2.00 | 2.07 | 2.01 | 0.11 | -0.06 | -0.04 | 1.154 | 0.879 | 122.90 | 14.9 |
| 13.9 | 0.66 | 0.70 | 0.21 | -0.18 | 0.08 | -0.01 | 1.99 | 2.03 | 1.93 | 0.00 | -0.03 | -0.02 | 1.135 | 0.874 | 123.08 | 15.0 |
| 14.0 | 0.87 | 0.84 | 0.37 | -0.14 | 0.08 | 0.03 | 1.86 | 2.03 | 1.91 | 0.00 | -0.03 | -0.04 | 1.172 | 0.825 | 117.13 | 13.4 |
| 14.1 | 0.76 | 0.73 | 0.30 | -0.12 | 0.07 | -0.01 | 1.94 | 1.98 | 1.79 | -0.03 | -0.05 | -0.11 | 1.139 | 0.837 | 119.64 | 13.9 |
| 14.2 | 0.79 | 0.73 | 0.42 | -0.05 | 0.09 | 0.06 | 1.98 | 1.91 | 1.80 | -0.08 | -0.03 | -0.07 | 1.152 | 0.825 | 118.69 | 13.4 |
| 14.3 | 0.81 | 0.81 | 0.43 | -0.02 | 0.10 | 0.12 | 1.91 | 2.03 | 1.87 | -0.08 | -0.03 | -0.01 | 1.170 | 0.828 | 120.00 | 13.4 |
| 14.5 | 0.76 | 0.91 | 0.48 | 0.05 | 0.09 | 0.05 | 2.01 | 1.99 | 1.88 | 0.02 | 0.07 | -0.08 | 1.184 | 0.828 | 121.68 | 13.3 |
| 15.0 | 0.72 | 0.76 | 0.57 | -0.04 | 0.09 | 0.00 | 1.94 | 2.03 | 1.73 | 0.06 | -0.05 | -0.03 | 1.162 | 0.819 | 124.49 | 13.1 |
| 15.5 | 0.67 | 0.66 | 0.74 | -0.05 | 0.06 | 0.08 | 1.87 | 2.01 | 1.60 | 0.03 | 0.00 | -0.04 | 1.149 | 0.795 | 124.88 | 12.4 |
| 16.0 | 0.68 | 0.76 | 0.76 | -0.01 | 0.09 | -0.01 | 1.79 | 1.94 | 1.68 | 0.08 | -0.07 | -0.05 | 1.158 | 0.779 | 126.41 | 12.0 |
| 16.5 | 0.68 | 0.66 | 0.89 | -0.08 | 0.02 | 0.03 | 1.82 | 1.90 | 1.78 | 0.05 | 0.05 | 0.04 | 1.165 | 0.786 | 131.49 | 12.2 |
| 17.0 | 0.81 | 0.65 | 0.75 | -0.06 | 0.05 | 0.04 | 1.78 | 1.84 | 1.94 | 0.06 | -0.02 | 0.02 | 1.169 | 0.793 | 136.61 | 12.3 |
| 17.5 | 0.64 | 0.71 | 0.77 | -0.04 | 0.07 | -0.01 | 1.94 | 1.82 | 1.90 | 0.00 | -0.02 | -0.01 | 1.166 | 0.808 | 143.33 | 12.8 |
| 18.0 | 0.53 | 0.50 | 0.64 | 0.00 | 0.02 | -0.03 | 1.96 | 1.96 | 1.92 | -0.06 | -0.03 | -0.02 | 1.135 | 0.857 | 156.37 | 14.2 |
| 18.5 | 0.62 | 0.54 | 0.56 | -0.03 | 0.03 | 0.02 | 1.89 | 1.92 | 1.97 | -0.04 | -0.02 | -0.03 | 1.136 | 0.847 | 158.86 | 13.9 |
| 19.0 | 0.44 | 0.47 | 0.36 | -0.01 | 0.04 | 0.04 | 1.87 | 1.89 | 1.93 | -0.02 | 0.03 | -0.07 | 1.087 | 0.872 | 168.00 | 15.0 |
| 19.5 | 0.32 | 0.35 | 0.36 | -0.05 | 0.04 | 0.11 | 1.83 | 1.80 | 1.79 | -0.04 | -0.01 | -0.05 | 1.044 | 0.865 | 171.06 | 15.3 |
| 20.0 | 0.16 | 0.22 | 0.18 | -0.02 | 0.08 | 0.08 | 1.69 | 1.78 | 1.76 | 0.00 | -0.03 | -0.02 | 0.985 | 0.886 | 179.59 | 16.6 |
| 20.5 | 0.23 | 0.15 | 0.16 | -0.08 | 0.00 | 0.08 | 1.64 | 1.67 | 1.70 | 0.01 | 0.03 | 0.03 | 0.964 | 0.867 | 180.10 | 16.4 |
| 21.0 | 0.04 | 0.09 | 0.05 | -0.05 | 0.08 | 0.04 | 1.59 | 1.65 | 1.69 | -0.03 | 0.03 | 0.08 | 0.923 | 0.890 | 189.37 | 17.8 |
| 21.5 | 0.03 | -0.04 | -0.02 | -0.05 | 0.01 | 0.05 | 1.45 | 1.49 | 1.37 | -0.02 | 0.03 | 0.09 | 0.845 | 0.850 | 185.17 | 18.2 |
| 22.0 | 0.27 | 0.11 | 0.04 | -0.07 | 0.13 | 0.01 | 1.43 | 1.50 | 1.40 | 0.01 | -0.07 | -0.02 | 0.890 | 0.810 | 180.55 | 15.9 |
| 22.5 | 0.16 | 0.11 | 0.09 | -0.03 | 0.08 | 0.02 | 1.68 | 1.44 | 1.34 | -0.08 | 0.08 | 0.01 | 0.899 | 0.827 | 188.71 | 16.3 |
| 23.0 | -0.05 | 0.08 | 0.12 | 0.12 | 0.08 | -0.01 | 1.58 | 1.55 | 1.54 | 0.03 | 0.07 | 0.09 | 0.897 | 0.868 | 202.35 | 17.7 |
| 23.5 | -0.41 | -0.36 | -0.30 | -0.01 | -0.02 | 0.00 | 1.39 | 1.32 | 1.56 | 0.02 | 0.10 | 0.00 | 0.745 | 0.956 | 227.66 | 24.8 |
| 24.0 | -0.32 | -0.35 | -0.34 | -0.02 | 0.02 | -0.04 | 1.10 | 1.11 | 1.11 | -0.02 | 0.08 | 0.03 | 0.641 | 0.864 | 210.28 | 25.5 |
| 24.5 | -0.30 | -0.29 | -0.28 | 0.01 | -0.04 | -0.01 | 0.97 | 0.94 | 0.98 | 0.01 | 0.05 | 0.02 | 0.598 | 0.803 | 199.48 | 25.2 |
| 25.0 | -0.25 | -0.28 | -0.27 | -0.02 | -0.01 | -0.02 | 0.86 | 0.88 | 0.87 | 0.01 | 0.01 | -0.01 | 0.567 | 0.768 | 194.48 | 25.5 |

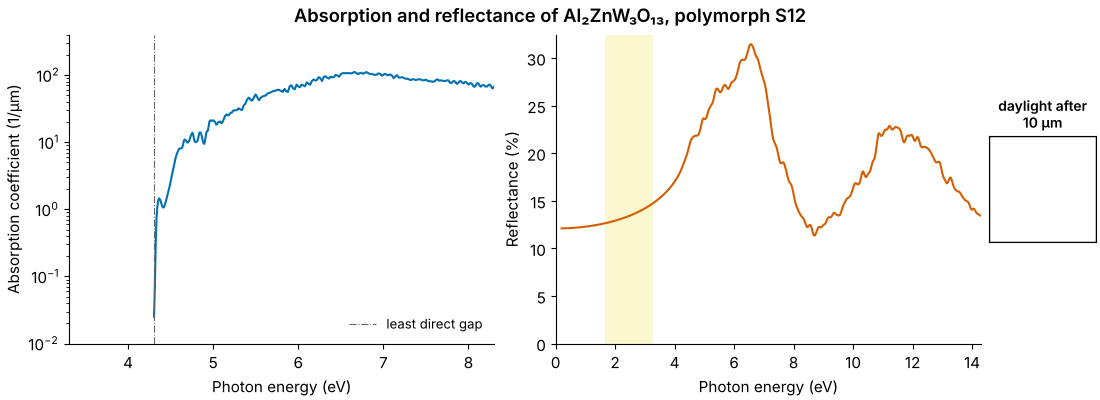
The absorption coefficient of the mean permittivity (left), and the reflectance face on as a mean over polarisations, smoothed by 0.05 eV (middle), moved up by 1.06 eV to HSE06's gap. Yellow marks the visible range. The square is the colour of daylight after 10 µm of the crystal, with no loss to reflection.

Daylight that has passed 10 µm of the crystal has the CIELAB coordinates L* 100, a* 0, b* 0, which is colourless. With no shift it has L* 100, a* 0, b* 0, which is colourless. Daylight and the eye are the CIE's standards, D65 and the observer of 1931. Excitons, which are left out, absorb below the gap, and so could colour it.

These are the most prominent peaks of the mean ε₂ between bands below 14 eV, after smoothing by 0.1 eV. The shares are those of the transitions within 0.25 eV of each, by the shells on which they start and end.

| Energy (eV) | ε₂ | Largest shares |
| --- | --- | --- |
| 6.44 | 7.13 | O p → W d 60% and O p → O p 23% |
| 10.92 | 4.15 | O p → W d 45% and O p → O p 19% |

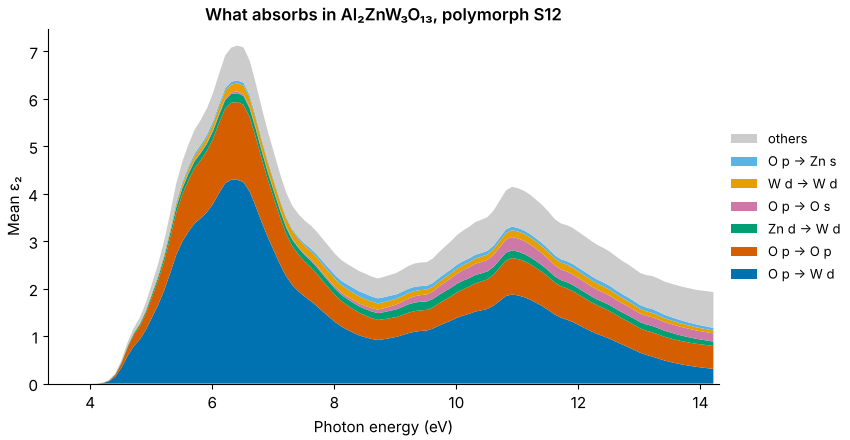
The mean ε₂, moved up by 1.06 eV to HSE06's gap, smoothed by 0.1 eV and split by the shells on which its transitions start and end. The shares are those at the coarser mesh's points, by the states' weights in the atoms' spheres.

#### Energy loss and films

A fast electron loses energy in proportion to −Im(1/ε), which peaks at a plasmon, where ε₁ passes through zero. A peak at which ε₁ stays far from zero comes from transitions between bands, and the main plasmon can lie above the range shown. Local fields, which are left out, move such peaks, and transitions above 30 eV count here only by their static part. The curve is highest near the end of its range, and isn't reliable there, since local fields can damp such a rise strongly and the calculated bands are running out.

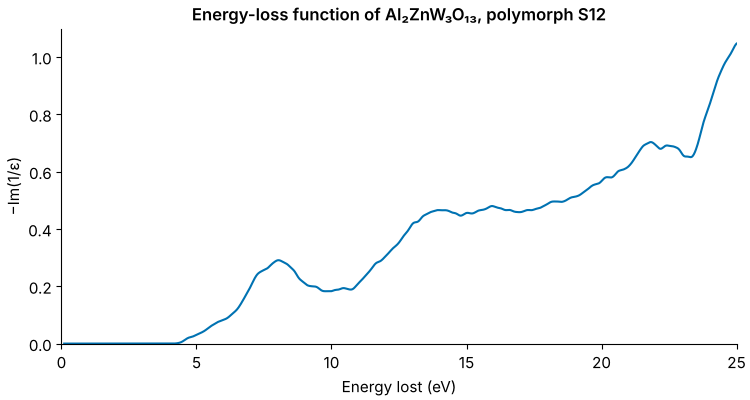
The loss function of the mean permittivity, as fast electrons would see it at small angles, moved up by 1.06 eV to HSE06's gap, smoothed by 0.1 eV.

| Peak (eV) | −Im(1/ε) | ε₁ there | ε₂ there |
| --- | --- | --- | --- |
| 8.04 | 0.29 | 1.25 | 2.67 |

A free-standing film of thickness d passes the share |(1 − r²) e^(iδ) / (1 − r² e^(2iδ))|² of the light, with r = (√ε − 1)/(√ε + 1) and δ = 2π √ε d/λ. The table gives it in %, for the mean permittivity.

| Wavelength (nm) | 50 nm | 200 nm | 1000 nm |
| --- | --- | --- | --- |
| 193 | 0.6 | 0.0 | 0.0 |
| 248 | 22.3 | 0.8 | 0.0 |
| 355 | 59.2 | 55.3 | 87.1 |
| 405 | 56.7 | 80.2 | 98.2 |
| 486 | 58.8 | 77.3 | 93.7 |
| 589 | 63.9 | 59.9 | 77.1 |
| 656 | 67.3 | 70.4 | 60.3 |
| 1064 | 82.3 | 79.7 | 96.0 |
| 1550 | 90.4 | 61.5 | 68.6 |
| 2500 | 96.0 | 68.1 | 67.1 |

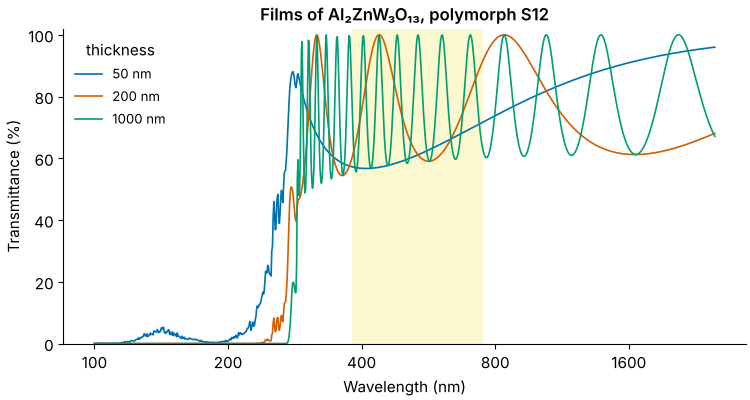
The transmittance of free-standing films of fine grains, with their interference fringes, moved up by 1.06 eV to HSE06's gap. Yellow marks the visible range.

#### Refractive index

Under the gap the principal indices are the roots of the tensor's eigenvalues, and the birefringence is the greatest less the least. The lattice's part, which lowers the index in the infrared, is left out.

| Wavelength (nm) | Least | Middle | Greatest | Mean | Birefringence |
| --- | --- | --- | --- | --- | --- |
| 355 | 2.239 | 2.269 | 2.341 | 2.283 | 0.101 |
| 405 | 2.177 | 2.205 | 2.270 | 2.217 | 0.092 |
| 486 | 2.126 | 2.151 | 2.211 | 2.163 | 0.085 |
| 589 | 2.094 | 2.118 | 2.174 | 2.128 | 0.080 |
| 656 | 2.081 | 2.105 | 2.160 | 2.115 | 0.079 |
| 1064 | 2.052 | 2.074 | 2.126 | 2.084 | 0.075 |
| 1550 | 2.043 | 2.065 | 2.116 | 2.075 | 0.073 |
| 2500 | 2.038 | 2.060 | 2.111 | 2.069 | 0.073 |
| 5000 | 2.036 | 2.057 | 2.108 | 2.067 | 0.073 |

The Abbe number is (n₅₈₉ − 1)/(n₄₈₆ − n₆₅₆) = 1.1284/0.04729 = 24. Infrared phonons and excitons, which are missing, would both lower it.

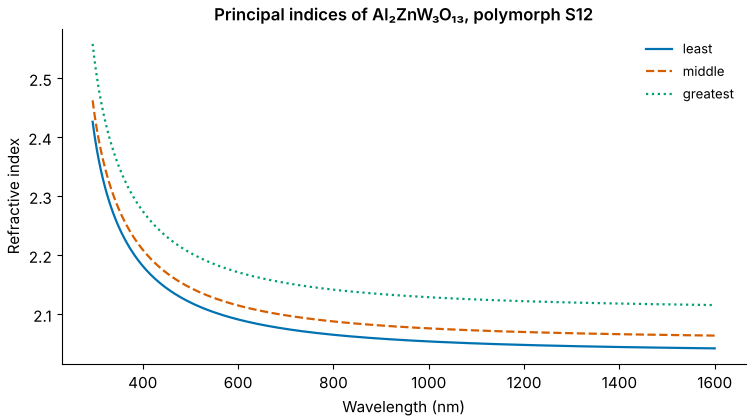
The three principal refractive indices where the crystal doesn't absorb by direct transitions, moved up by 1.06 eV to HSE06's gap. The lattice's part is left out.

Up to 3.23 eV the mean permittivity fits Sellmeier's form n² = 2.3245 + 1.9466 λ²/(λ² − 0.04090), with λ in µm, and misses by 3.5e-04 as a root mean square. From it come the group index, n − λ dn/dλ, and the dispersion of the group velocity, λ³/(2πc²) d²n/dλ². The lattice's part, which turns the dispersion negative in the infrared, is left out.

| Wavelength (nm) | Index | Group index | Dispersion (fs²/mm) |
| --- | --- | --- | --- |
| 405 | 2.218 | 2.606 | 1157 |
| 486 | 2.163 | 2.391 | 732 |
| 589 | 2.129 | 2.267 | 501 |
| 656 | 2.116 | 2.222 | 418 |
| 1064 | 2.084 | 2.121 | 214 |
| 1550 | 2.075 | 2.091 | 139 |
| 2500 | 2.070 | 2.076 | 83 |

#### Excitons

The gap is indirect, so this is the exciton between the two band edges, and not the one that light makes directly. The band structure's run gave the edges' curvatures along x, y and z, as inverse masses in units of the free electron's: 0.346, 0.126, 0.294 for holes and 0.194, 0.136, 0.031 for electrons. Their means are 0.255 and 0.120, so the reduced mass is μ = 1/(0.255 + 0.120) = 2.662. With the electronic permittivity ε = 4.27, the hydrogen model binds an exciton by 13.606 eV × μ/ε² = 1986 meV, at a radius of 0.529 Å × ε/μ = 0.8 Å. That radius is under 8 Å, the least at which the model is trusted here, so the number only says that the exciton is tightly bound.

#### Error bars

Each value was found again from the coarser mesh's spectrum, and with the gap raised by its own error bar. Its error bar is the root of the sum of the two changes' squares. That covers the sampling of the Brillouin zone alone. The last column has each value with r²SCAN+rVV10's own gap, and so shows how much it hangs on the functional. Neither covers excitons, local fields or the lattice's motion.

|  | Finer mesh | Coarser mesh | Gap raised by its error bar | ± | With no shift |
| --- | --- | --- | --- | --- | --- |
| Mean electronic permittivity after the shift | 4.271 | 4.273 | 4.269 | 0.003 | 4.746 |
| Least principal permittivity | 4.141 | 4.145 | 4.140 | 0.004 | 4.589 |
| Greatest principal permittivity | 4.442 | 4.444 | 4.440 | 0.003 | 4.954 |
| Mean index at 589 nm | 2.1284 | 2.1292 | 2.1280 | 0.0008 | 2.2867 |
| Birefringence at 589 nm without local fields | 0.0804 | 0.0801 | 0.0803 | 0.0002 | 0.0984 |
| Abbe number | 23.9 | 23.9 | 23.9 | 0.0 | 13.9 |
| Energy at which absorption first reaches 1 per µm (eV) | 4.340 | 4.349 | 4.346 | 0.010 | 3.292 |
| Absorption 0.5 eV above the least direct gap (1/µm) | 10.14 | 12.10 | 10.19 | 1.96 | 7.78 |
| Absorption 1 eV above the least direct gap (1/µm) | 31.75 | 29.58 | 31.43 | 2.19 | 25.35 |
| Reflectance at 589 nm (%) | 13.01 | 13.02 | 13.00 | 0.01 | 15.32 |

The error bar of HSE06's gaps is the 0.0035 eV between its two meshes, and covers the mesh alone.

#### Limits

The shift rests on HSE06. Another hybrid can give another gap, which the error bars don't cover.

The exciton's radius is too small for the hydrogen model, so its binding is only a rough size.

Local fields differ between the axes, so they can change the birefringence by far more than its error bar here. A self-consistent response to a field includes them, and this spectrum doesn't.



Further known sources of error: the limited number of empty bands.

## Carrier masses of Al2ZnW3O13 (S12)

The bands are VASP's, in r²SCAN, with a Hubbard U where the polymorph has one.

The values are those of state S12, which stands for the polymorph.

### The bands

The cell, in Å, is the one relaxed in r²SCAN+rVV10, with 38 atoms. Tensors below are in its Cartesian frame, directions in square brackets are the nearest short multiples of its vectors, within 8°, and k-points are fractions of its reciprocal vectors.

```
    7.2807    -0.0032    -0.0002
   -3.5655     6.4472     0.0017
   -0.5527    -3.0446     9.2781
```

The density was found in r²SCAN without spin–orbit coupling, in VASP, with plane waves to 500 eV on a 4×4×3 mesh. rVV10, which serves the forces, is left out.

VASP printed these iterations, with the energy, its change and the residuals:

```
       N       E                     dE             d eps       ncg     rms          rms(c)
DAV:   1    -0.616070237861E+03   -0.61607E+03   -0.95667E+00 13496   0.215E+01    0.858E+01
DAV:   2    -0.615983496336E+03    0.86742E-01   -0.60265E-01 15400   0.169E+01    0.543E+01
DAV:   3    -0.616016663218E+03   -0.33167E-01   -0.17778E-01 15976   0.870E+00    0.131E+00
DAV:   4    -0.615985415029E+03    0.31248E-01   -0.59461E-02 15984   0.498E+00    0.437E-01
DAV:   5    -0.615986724158E+03   -0.13091E-02   -0.15912E-02 13632   0.481E-01    0.670E-01
DAV:   6    -0.615986804855E+03   -0.80697E-04   -0.10686E-03 15128   0.321E-01    0.201E-01
DAV:   7    -0.615986930045E+03   -0.12519E-03   -0.21438E-04  7464   0.981E-02    0.895E-02
DAV:   8    -0.615986979548E+03   -0.49503E-04   -0.89581E-05  6240   0.183E-01    0.314E-02
DAV:   9    -0.615986976443E+03    0.31046E-05   -0.35476E-05  6208   0.156E-01
   1 F= -.61598698E+03 E0= -.61598698E+03  d E =-.859338E-29
```

Transport needs the bands' slopes within a few kT of each edge, which a uniform mesh smooths over where a valley is narrow. So the levels were found on an 8×8×6 mesh. No band bends sharply enough near an edge to need a finer spacing there. The mesh has 196 distinct k-points. 18 valence and 10 conduction bands come within 1.2 eV of the edges, and BoltzTraP2 fitted each by a Fourier series that reaches 103 Å in real space. The density, the levels and the fit took 3549 s on 16 CPUs (Intel Xeon).

These are the levels in eV that VASP returned at the 160 k-points that come nearest to either edge, with the nearest first. V1 is the highest valence level and C1 the lowest conduction level.

| k | V3 | V2 | V1 | C1 | C2 | C3 |
| --- | --- | --- | --- | --- | --- | --- |
| (0.5, 0.5, 0) | 3.3296 | 3.3620 | 3.6348 | 6.8787 | 7.0933 | 7.2890 |
| (0, 0.5, 0.5) | 3.3373 | 3.4984 | 3.5548 | 6.8327 | 7.1382 | 7.3008 |
| (0, 0.5, 0.333) | 3.3377 | 3.4880 | 3.5524 | 6.8349 | 7.1392 | 7.2985 |
| (0.125, 0.5, 0.5) | 3.3050 | 3.4918 | 3.5505 | 6.8356 | 7.1306 | 7.3015 |
| (0.125, 0.5, −0.333) | 3.3170 | 3.4692 | 3.5469 | 6.8364 | 7.1308 | 7.2996 |
| (0.125, −0.375, 0.333) | 3.3194 | 3.4614 | 3.5417 | 6.8387 | 7.1267 | 7.3086 |
| (0.125, −0.375, 0.5) | 3.3018 | 3.4525 | 3.5417 | 6.8387 | 7.1249 | 7.3093 |
| (0.125, 0.5, 0.333) | 3.3139 | 3.4888 | 3.5601 | 6.8388 | 7.1327 | 7.2995 |
| (0, 0.5, 0.167) | 3.3605 | 3.4625 | 3.5507 | 6.8394 | 7.1417 | 7.2914 |
| (0, 0.375, −0.333) | 3.3435 | 3.4877 | 3.5375 | 6.8397 | 7.1331 | 7.3132 |
| (0, 0.375, 0.5) | 3.3428 | 3.4906 | 3.5468 | 6.8400 | 7.1324 | 7.3097 |
| (0.125, 0.5, −0.167) | 3.3602 | 3.4334 | 3.5544 | 6.8405 | 7.1335 | 7.2939 |
| (0, 0.5, 0) | 3.3811 | 3.4444 | 3.5506 | 6.8417 | 7.1433 | 7.2866 |
| (0.125, −0.375, −0.333) | 3.3153 | 3.4303 | 3.5484 | 6.8423 | 7.1250 | 7.3097 |
| (0.125, −0.375, 0.167) | 3.3333 | 3.4407 | 3.5462 | 6.8424 | 7.1286 | 7.3097 |
| (0.5, 0.375, 0.167) | 3.3033 | 3.4063 | 3.6250 | 6.8859 | 7.0936 | 7.3134 |
| (0.125, 0.5, 0.167) | 3.3320 | 3.4655 | 3.5605 | 6.8428 | 7.1354 | 7.2945 |
| (0.5, 0.375, 0) | 3.3167 | 3.3695 | 3.6246 | 6.8848 | 7.0931 | 7.3020 |
| (0, 0.375, −0.167) | 3.3569 | 3.4557 | 3.5306 | 6.8437 | 7.1340 | 7.3110 |
| (0.125, 0.5, 0) | 3.3695 | 3.4295 | 3.5586 | 6.8437 | 7.1361 | 7.2906 |
| (0, 0.375, 0.333) | 3.3321 | 3.4644 | 3.5552 | 6.8443 | 7.1327 | 7.3033 |
| (0.125, −0.375, 0) | 3.3665 | 3.4073 | 3.5412 | 6.8461 | 7.1290 | 7.3091 |
| (0.125, −0.375, −0.167) | 3.3600 | 3.4094 | 3.5438 | 6.8461 | 7.1272 | 7.3083 |
| (0.5, 0.5, 0.167) | 3.3180 | 3.3877 | 3.6213 | 6.8772 | 7.0946 | 7.2908 |
| (0.5, 0, 0.5) | 3.3189 | 3.3755 | 3.6212 | 6.9623 | 7.0467 | 7.4033 |
| (0.375, 0.5, 0) | 3.3271 | 3.3690 | 3.6203 | 6.8708 | 7.0999 | 7.2927 |
| (0.25, 0.5, 0.5) | 3.3177 | 3.4398 | 3.5627 | 6.8476 | 7.1137 | 7.3016 |
| (0, 0.375, 0) | 3.3837 | 3.4313 | 3.5266 | 6.8481 | 7.1347 | 7.3027 |
| (0.25, 0.5, −0.333) | 3.3112 | 3.4120 | 3.5644 | 6.8481 | 7.1144 | 7.2998 |
| (0, 0.375, 0.167) | 3.3621 | 3.4411 | 3.5427 | 6.8484 | 7.1342 | 7.2987 |
| (0.125, 0.375, −0.333) | 3.3056 | 3.4905 | 3.5384 | 6.8488 | 7.1242 | 7.3174 |
| (0.5, 0.125, 0.333) | 3.3159 | 3.3994 | 3.6172 | 6.9411 | 7.0631 | 7.3926 |
| (0.25, 0.5, 0.333) | 3.3243 | 3.4508 | 3.5778 | 6.8505 | 7.1148 | 7.3003 |
| (0.125, 0.375, 0.5) | 3.3214 | 3.5147 | 3.5497 | 6.8508 | 7.1240 | 7.3165 |
| (0.25, 0.5, −0.167) | 3.3421 | 3.3813 | 3.5781 | 6.8514 | 7.1166 | 7.2963 |
| (0.5, 0.25, 0.167) | 3.2995 | 3.4115 | 3.6159 | 6.9076 | 7.0842 | 7.3499 |
| (0.125, 0.375, −0.167) | 3.3430 | 3.4435 | 3.5333 | 6.8516 | 7.1258 | 7.3109 |
| (0.125, −0.25, 0.333) | 3.3418 | 3.4173 | 3.5171 | 6.8524 | 7.1116 | 7.3156 |
| (0, 0.25, −0.333) | 3.3649 | 3.4634 | 3.5159 | 6.8529 | 7.1172 | 7.3288 |
| (0.125, −0.25, 0.167) | 3.3449 | 3.4221 | 3.5197 | 6.8531 | 7.1114 | 7.3280 |
| (0.375, 0.5, 0.167) | 3.3244 | 3.4002 | 3.6142 | 6.8697 | 7.0992 | 7.2946 |
| (0.375, −0.375, 0) | 3.3249 | 3.3464 | 3.6140 | 6.8786 | 7.0975 | 7.3016 |
| (0.25, 0.5, 0.167) | 3.3176 | 3.4369 | 3.5874 | 6.8537 | 7.1169 | 7.2975 |
| (0.25, 0.5, 0) | 3.3319 | 3.4004 | 3.5863 | 6.8541 | 7.1180 | 7.2952 |
| (0.25, −0.375, 0.333) | 3.3505 | 3.4030 | 3.5548 | 6.8545 | 7.1095 | 7.3037 |
| (0, 0.25, −0.167) | 3.3578 | 3.4522 | 3.5023 | 6.8548 | 7.1160 | 7.3468 |
| (0.375, 0.375, 0.167) | 3.3036 | 3.4348 | 3.6124 | 6.8781 | 7.0982 | 7.3154 |
| (0.25, −0.375, 0.5) | 3.3327 | 3.3994 | 3.5510 | 6.8552 | 7.1097 | 7.3111 |
| (0.375, 0.125, 0.5) | 3.3186 | 3.4126 | 3.6121 | 6.9373 | 7.0652 | 7.3943 |
| (0.125, 0.375, 0.333) | 3.3199 | 3.4956 | 3.5618 | 6.8555 | 7.1254 | 7.3089 |
| (0.125, −0.25, 0.5) | 3.3279 | 3.3968 | 3.5202 | 6.8559 | 7.1114 | 7.3154 |
| (0, 0.25, 0.5) | 3.3427 | 3.4309 | 3.5343 | 6.8562 | 7.1174 | 7.3100 |
| (0.125, 0.375, 0) | 3.3694 | 3.4238 | 3.5388 | 6.8562 | 7.1280 | 7.3016 |
| (0.5, 0.25, 0.333) | 3.2960 | 3.4294 | 3.6107 | 6.9075 | 7.0874 | 7.3657 |
| (0.25, −0.375, 0.167) | 3.3404 | 3.3928 | 3.5724 | 6.8569 | 7.1106 | 7.3029 |
| (0.375, 0, −0.333) | 3.3273 | 3.3749 | 3.6105 | 6.9530 | 7.0570 | 7.3940 |
| (0.125, −0.25, 0) | 3.3367 | 3.3983 | 3.5179 | 6.8572 | 7.1110 | 7.3451 |
| (0.25, 0.375, −0.333) | 3.2764 | 3.4450 | 3.5619 | 6.8580 | 7.1105 | 7.3175 |
| (0.125, 0.375, 0.167) | 3.3333 | 3.4597 | 3.5545 | 6.8582 | 7.1277 | 7.3006 |
| (0.25, −0.375, −0.333) | 3.3143 | 3.3945 | 3.5630 | 6.8583 | 7.1108 | 7.3153 |
| (0.375, −0.375, −0.167) | 3.3141 | 3.3819 | 3.6091 | 6.8795 | 7.0991 | 7.3123 |
| (0.25, 0.375, −0.167) | 3.3135 | 3.4040 | 3.5617 | 6.8596 | 7.1119 | 7.3110 |
| (0.25, −0.375, 0) | 3.3284 | 3.3690 | 3.5786 | 6.8600 | 7.1118 | 7.3083 |
| (0, 0.25, 0) | 3.3612 | 3.4181 | 3.4864 | 6.8601 | 7.1149 | 7.3381 |
| (0.125, −0.25, −0.333) | 3.3253 | 3.4027 | 3.5105 | 6.8601 | 7.1109 | 7.3259 |
| (0.125, −0.25, −0.167) | 3.3487 | 3.3867 | 3.5066 | 6.8607 | 7.1108 | 7.3410 |
| (0.25, −0.375, −0.167) | 3.3360 | 3.3709 | 3.5736 | 6.8607 | 7.1119 | 7.3133 |
| (0.25, 0.375, 0.5) | 3.2947 | 3.4809 | 3.5729 | 6.8608 | 7.1101 | 7.3214 |
| (0.5, 0.125, 0.5) | 3.3040 | 3.4066 | 3.6066 | 6.9391 | 7.0662 | 7.3919 |
| (0.375, 0.5, −0.167) | 3.3266 | 3.3700 | 3.6061 | 6.8689 | 7.1012 | 7.2935 |
| (0.375, 0.375, 0) | 3.3031 | 3.3960 | 3.6059 | 6.8759 | 7.0989 | 7.3077 |
| (0, 0.25, 0.333) | 3.3339 | 3.4136 | 3.5180 | 6.8617 | 7.1165 | 7.3047 |
| (0.375, 0.25, 0.333) | 3.3109 | 3.4514 | 3.6055 | 6.9031 | 7.0859 | 7.3594 |
| (0.5, 0.375, 0.333) | 3.2947 | 3.4246 | 3.6043 | 6.8838 | 7.0962 | 7.3224 |
| (0, 0.25, 0.167) | 3.3602 | 3.4141 | 3.4811 | 6.8636 | 7.1153 | 7.3165 |
| (0.25, 0.375, 0) | 3.3231 | 3.4158 | 3.5698 | 6.8640 | 7.1132 | 7.3071 |
| (0.375, −0.25, −0.167) | 3.2961 | 3.3850 | 3.6034 | 6.9011 | 7.0921 | 7.3493 |
| (0, 0.125, −0.167) | 3.3841 | 3.4285 | 3.4875 | 6.8641 | 7.0996 | 7.3084 |
| (0.375, 0.375, 0.333) | 3.3124 | 3.4498 | 3.6032 | 6.8764 | 7.0987 | 7.3232 |
| (0.375, 0, 0.5) | 3.3152 | 3.3756 | 3.6028 | 6.9563 | 7.0556 | 7.3732 |
| (0.375, 0.5, 0.5) | 3.3318 | 3.3986 | 3.5756 | 6.8647 | 7.1012 | 7.3011 |
| (0.5, 0, 0.333) | 3.3149 | 3.3779 | 3.6023 | 6.9599 | 7.0458 | 7.3871 |
| (0.25, 0.375, 0.333) | 3.3091 | 3.4869 | 3.5822 | 6.8654 | 7.1109 | 7.3181 |
| (0.375, −0.125, −0.333) | 3.3129 | 3.3882 | 3.6017 | 6.9330 | 7.0766 | 7.3850 |
| (0.5, 0.375, −0.167) | 3.3326 | 3.3577 | 3.6017 | 6.8817 | 7.0952 | 7.2972 |
| (0.375, 0.5, −0.333) | 3.3196 | 3.3868 | 3.5837 | 6.8659 | 7.1018 | 7.2977 |
| (0, 0.125, −0.333) | 3.3727 | 3.4080 | 3.4919 | 6.8662 | 7.1021 | 7.2861 |
| (0.375, 0.5, 0.333) | 3.3253 | 3.4149 | 3.5921 | 6.8667 | 7.0999 | 7.2987 |
| (0.25, 0.375, 0.167) | 3.3006 | 3.4611 | 3.5794 | 6.8669 | 7.1126 | 7.3104 |
| (0, 0.125, 0) | 3.3665 | 3.4148 | 3.4755 | 6.8671 | 7.0979 | 7.3152 |
| (0.5, 0.25, 0) | 3.3058 | 3.3782 | 3.5993 | 6.9045 | 7.0839 | 7.3344 |
| (0, 0, 0) | 3.3809 | 3.4240 | 3.4812 | 6.8686 | 7.0923 | 7.2849 |
| (0.375, 0.375, −0.333) | 3.3157 | 3.3909 | 3.5785 | 6.8704 | 7.1001 | 7.3126 |
| (0.5, 0.125, 0.167) | 3.3224 | 3.3846 | 3.5968 | 6.9386 | 7.0603 | 7.3733 |
| (0, 0, 0.167) | 3.3720 | 3.4140 | 3.4674 | 6.8708 | 7.0937 | 7.2760 |
| (0.375, 0.25, 0.5) | 3.2996 | 3.4517 | 3.5965 | 6.8993 | 7.0880 | 7.3652 |
| (0.125, −0.125, 0.167) | 3.3528 | 3.4045 | 3.4907 | 6.8713 | 7.0963 | 7.3008 |
| (0.375, −0.125, −0.167) | 3.3226 | 3.3750 | 3.5961 | 6.9309 | 7.0733 | 7.3742 |
| (0, 0.125, 0.5) | 3.3340 | 3.3957 | 3.4777 | 6.8715 | 7.1030 | 7.2710 |
| (0.125, −0.125, 0) | 3.3536 | 3.4008 | 3.5016 | 6.8718 | 7.0952 | 7.3153 |
| (0.375, 0.375, −0.167) | 3.3116 | 3.3687 | 3.5893 | 6.8721 | 7.0997 | 7.3064 |
| (0, 0.125, 0.167) | 3.3417 | 3.4000 | 3.4446 | 6.8723 | 7.0987 | 7.2966 |
| (0.375, −0.375, 0.167) | 3.3299 | 3.3691 | 3.5950 | 6.8758 | 7.0979 | 7.2950 |
| (0.375, 0.375, 0.5) | 3.3095 | 3.4322 | 3.5861 | 6.8725 | 7.0998 | 7.3218 |
| (0.5, 0.5, 0.5) | 3.3203 | 3.4040 | 3.5794 | 6.8726 | 7.0983 | 7.3010 |
| (0.125, 0.25, −0.333) | 3.3402 | 3.4821 | 3.5337 | 6.8727 | 7.1076 | 7.3524 |
| (0.375, 0.125, 0.333) | 3.3194 | 3.4007 | 3.5945 | 6.9393 | 7.0621 | 7.3707 |
| (0.125, 0.25, −0.167) | 3.3226 | 3.4430 | 3.5112 | 6.8737 | 7.1077 | 7.3487 |
| (0.375, 0.125, −0.333) | 3.2989 | 3.4160 | 3.5937 | 6.9316 | 7.0676 | 7.3887 |
| (0.375, −0.375, 0.333) | 3.3296 | 3.3895 | 3.5701 | 6.8739 | 7.1000 | 7.3004 |
| (0.5, 0.5, 0.333) | 3.3083 | 3.4070 | 3.5935 | 6.8741 | 7.0971 | 7.2967 |
| (0.25, −0.25, 0.167) | 3.3475 | 3.3692 | 3.5404 | 6.8742 | 7.1003 | 7.3150 |
| (0.375, 0.25, 0.167) | 3.3041 | 3.4298 | 3.5929 | 6.9021 | 7.0851 | 7.3451 |
| (0, 0.125, 0.333) | 3.3302 | 3.4063 | 3.4380 | 6.8747 | 7.1013 | 7.2757 |
| (0.125, −0.125, 0.333) | 3.3416 | 3.3868 | 3.4785 | 6.8748 | 7.0982 | 7.2863 |
| (0.375, −0.375, 0.5) | 3.3086 | 3.4011 | 3.5681 | 6.8749 | 7.1016 | 7.3137 |
| (0.25, −0.25, 0.333) | 3.3425 | 3.3784 | 3.5253 | 6.8750 | 7.1016 | 7.3149 |
| (0.375, −0.25, 0) | 3.3096 | 3.3570 | 3.5920 | 6.8987 | 7.0906 | 7.3273 |
| (0, 0, 0.333) | 3.3494 | 3.4038 | 3.4421 | 6.8755 | 7.0967 | 7.2580 |
| (0.125, −0.125, −0.167) | 3.3571 | 3.3776 | 3.4950 | 6.8756 | 7.0959 | 7.3127 |
| (0.25, −0.25, 0) | 3.3177 | 3.3585 | 3.5595 | 6.8766 | 7.1001 | 7.3311 |
| (0.125, 0.25, 0.5) | 3.3400 | 3.4710 | 3.5575 | 6.8769 | 7.1074 | 7.3332 |
| (0.375, −0.375, −0.333) | 3.2989 | 3.4055 | 3.5875 | 6.8777 | 7.1012 | 7.3189 |
| (0, 0, 0.5) | 3.3362 | 3.4109 | 3.4251 | 6.8780 | 7.0982 | 7.2487 |
| (0.25, −0.25, 0.5) | 3.3197 | 3.3898 | 3.5306 | 6.8784 | 7.1029 | 7.3294 |
| (0.125, 0.25, 0) | 3.3591 | 3.3976 | 3.4914 | 6.8788 | 7.1084 | 7.3286 |
| (0.375, −0.25, −0.333) | 3.2839 | 3.4068 | 3.5886 | 6.9015 | 7.0956 | 7.3611 |
| (0.125, −0.125, 0.5) | 3.3418 | 3.3907 | 3.4686 | 6.8789 | 7.0990 | 7.2829 |
| (0.125, −0.125, −0.333) | 3.3477 | 3.3900 | 3.4756 | 6.8792 | 7.0978 | 7.2952 |
| (0.5, 0.25, 0.5) | 3.2885 | 3.4238 | 3.5882 | 6.9043 | 7.0901 | 7.3582 |
| (0.5, 0.375, −0.333) | 3.3334 | 3.3780 | 3.5799 | 6.8796 | 7.0978 | 7.3043 |
| (0.25, −0.25, −0.167) | 3.3309 | 3.3558 | 3.5602 | 6.8798 | 7.1013 | 7.3510 |
| (0.5, 0.375, 0.5) | 3.3095 | 3.4108 | 3.5823 | 6.8806 | 7.0984 | 7.3182 |
| (0.25, −0.25, −0.333) | 3.3204 | 3.3872 | 3.5461 | 6.8808 | 7.1027 | 7.3486 |
| (0.125, 0.25, 0.333) | 3.3184 | 3.4440 | 3.5448 | 6.8821 | 7.1081 | 7.3140 |
| (0.25, 0.25, 0.5) | 3.3154 | 3.4735 | 3.5846 | 6.8928 | 7.0944 | 7.3579 |
| (0.125, 0.25, 0.167) | 3.3481 | 3.4140 | 3.5041 | 6.8829 | 7.1091 | 7.3122 |
| (0.25, 0.125, 0.5) | 3.3294 | 3.4118 | 3.5843 | 6.9255 | 7.0765 | 7.3515 |
| (0.125, 0, −0.167) | 3.3737 | 3.4003 | 3.5004 | 6.8865 | 7.0907 | 7.2992 |
| (0.125, 0, 0) | 3.3471 | 3.4054 | 3.4810 | 6.8866 | 7.0896 | 7.3003 |
| (0.25, 0.25, −0.167) | 3.2647 | 3.4142 | 3.5454 | 6.8868 | 7.0967 | 7.3455 |
| (0.25, 0.125, −0.333) | 3.3299 | 3.4181 | 3.5804 | 6.9196 | 7.0791 | 7.3861 |
| (0.375, 0, −0.167) | 3.3031 | 3.3815 | 3.5804 | 6.9490 | 7.0559 | 7.3785 |
| (0.25, 0.25, −0.333) | 3.2875 | 3.4587 | 3.5661 | 6.8876 | 7.0958 | 7.3582 |
| (0.125, 0.125, −0.167) | 3.3551 | 3.4233 | 3.5034 | 6.8883 | 7.0934 | 7.3468 |
| (0.375, 0.25, −0.333) | 3.2767 | 3.4258 | 3.5790 | 6.8946 | 7.0888 | 7.3528 |
| (0.5, 0.25, −0.167) | 3.3028 | 3.3656 | 3.5781 | 6.9012 | 7.0864 | 7.3300 |
| (0.125, 0.125, −0.333) | 3.3737 | 3.4218 | 3.5317 | 6.8897 | 7.0944 | 7.3242 |
| (0.25, 0.25, 0.333) | 3.3148 | 3.4601 | 3.5777 | 6.8970 | 7.0939 | 7.3412 |
| (0.125, 0, −0.333) | 3.3530 | 3.4027 | 3.4942 | 6.8906 | 7.0926 | 7.2824 |
| (0.25, 0.25, 0) | 3.3168 | 3.3924 | 3.5321 | 6.8908 | 7.0970 | 7.3333 |
| (0.125, 0, 0.167) | 3.3272 | 3.3875 | 3.4473 | 6.8909 | 7.0906 | 7.2852 |
| (0.5, 0.125, −0.333) | 3.2899 | 3.4021 | 3.5761 | 6.9348 | 7.0660 | 7.3718 |
| (0.375, 0.25, 0) | 3.3010 | 3.3932 | 3.5760 | 6.8975 | 7.0861 | 7.3386 |
| (0.125, 0.125, 0) | 3.3255 | 3.3965 | 3.4650 | 6.8923 | 7.0927 | 7.3290 |
| (0.375, 0.25, −0.167) | 3.2690 | 3.3909 | 3.5718 | 6.8938 | 7.0878 | 7.3416 |
| (0.375, −0.125, 0.5) | 3.2988 | 3.3914 | 3.5730 | 6.9329 | 7.0777 | 7.3599 |
| (0.25, 0, −0.333) | 3.3456 | 3.3735 | 3.5723 | 6.9266 | 7.0781 | 7.3358 |
| (0.125, 0, 0.5) | 3.3323 | 3.4079 | 3.4567 | 6.8953 | 7.0934 | 7.2674 |
| (0.5, 0.25, −0.333) | 3.2967 | 3.3945 | 3.5720 | 6.9011 | 7.0894 | 7.3392 |

BoltzTraP2 returned 3.6347 eV for the valence band's top and 6.8327 eV for the conduction band's bottom. Their difference is a gap of 3.198 eV, against 3.198 eV in the run that relaxed the cell, which had rVV10 and other settings. A semilocal gap is too narrow, and a hybrid functional widens it by mixing in exact exchange. In separate runs in our DFT code, the dielectric-dependent hybrid of r²SCAN made this state's gap 2.017 eV wider than r²SCAN did, so for transport the two sides were moved that much further apart. That matters only for carriers that heat excites across it, and leaves the masses as they are.

A series can swing between its points, so 40 further k-points beside the edges were calculated and kept out of the fit:

| k | V1 calculated | V1 fitted | C1 calculated | C1 fitted |
| --- | --- | --- | --- | --- |
| (0.012, 0.491, 0.326) | 3.5535 | 3.5537 | 6.8355 | 6.8355 |
| (−0.013, 0.494, 0.352) | 3.5520 | 3.5520 | 6.8344 | 6.8344 |
| (−0.036, −0.476, 0.286) | 3.5471 | 3.5473 | 6.8361 | 6.8361 |
| (−0.095, −0.456, 0.371) | 3.5446 | 3.5445 | 6.8370 | 6.8370 |
| (0.012, 0.491, 0.493) | 3.5548 | 3.5547 | 6.8328 | 6.8328 |
| (−0.013, 0.494, −0.481) | 3.5547 | 3.5546 | 6.8327 | 6.8327 |
| (−0.036, −0.476, 0.453) | 3.5526 | 3.5519 | 6.8336 | 6.8336 |
| (−0.095, −0.456, −0.462) | 3.5540 | 3.5529 | 6.8379 | 6.8379 |
| (0.137, 0.491, 0.326) | 3.5620 | 3.5621 | 6.8404 | 6.8404 |
| (0.112, 0.494, 0.352) | 3.5588 | 3.5586 | 6.8381 | 6.8381 |
| (0.089, −0.476, 0.286) | 3.5561 | 3.5561 | 6.8372 | 6.8372 |
| (0.03, −0.456, 0.371) | 3.5522 | 3.5511 | 6.8341 | 6.8340 |
| (0.137, 0.491, 0.493) | 3.5520 | 3.5518 | 6.8369 | 6.8369 |
| (0.112, 0.494, −0.481) | 3.5497 | 3.5495 | 6.8351 | 6.8351 |
| (0.089, −0.476, 0.453) | 3.5519 | 3.5514 | 6.8337 | 6.8337 |
| (0.03, −0.456, −0.462) | 3.5515 | 3.5513 | 6.8334 | 6.8333 |
| (0.137, 0.491, −0.341) | 3.5470 | 3.5470 | 6.8372 | 6.8372 |
| (0.112, 0.494, −0.315) | 3.5464 | 3.5464 | 6.8364 | 6.8364 |
| (0.089, −0.476, −0.38) | 3.5472 | 3.5475 | 6.8342 | 6.8341 |
| (0.03, −0.456, −0.295) | 3.5530 | 3.5529 | 6.8368 | 6.8368 |
| (0.387, 0.491, −0.007) | 3.6224 | 3.6224 | 6.8720 | 6.8721 |
| (0.362, 0.494, 0.019) | 3.6175 | 3.6176 | 6.8691 | 6.8692 |
| (0.339, −0.476, −0.047) | 3.6102 | 3.6102 | 6.8666 | 6.8666 |
| (0.28, −0.456, 0.038) | 3.5951 | 3.5951 | 6.8589 | 6.8588 |
| (−0.488, 0.366, −0.007) | 3.6230 | 3.6229 | 6.8859 | 6.8858 |
| (0.487, 0.369, 0.019) | 3.6244 | 3.6244 | 6.8855 | 6.8854 |
| (0.464, 0.399, −0.047) | 3.6214 | 3.6213 | 6.8807 | 6.8806 |
| (0.405, 0.419, 0.038) | 3.6217 | 3.6217 | 6.8760 | 6.8760 |
| (−0.488, 0.366, 0.159) | 3.6249 | 3.6249 | 6.8871 | 6.8871 |
| (0.487, 0.369, 0.185) | 3.6234 | 3.6234 | 6.8863 | 6.8864 |
| (0.464, 0.399, 0.12) | 3.6279 | 3.6279 | 6.8823 | 6.8823 |
| (0.405, 0.419, 0.205) | 3.6175 | 3.6175 | 6.8759 | 6.8760 |
| (−0.488, 0.491, −0.007) | 3.6346 | 3.6346 | 6.8786 | 6.8787 |
| (0.487, 0.494, 0.019) | 3.6345 | 3.6345 | 6.8786 | 6.8786 |
| (0.464, −0.476, −0.047) | 3.6326 | 3.6325 | 6.8784 | 6.8784 |
| (0.405, −0.456, 0.038) | 3.6252 | 3.6252 | 6.8750 | 6.8751 |
| (−0.488, 0.491, 0.159) | 3.6226 | 3.6226 | 6.8774 | 6.8774 |
| (0.487, 0.494, 0.185) | 3.6195 | 3.6195 | 6.8769 | 6.8769 |
| (0.464, −0.476, 0.12) | 3.6256 | 3.6256 | 6.8773 | 6.8773 |
| (0.405, −0.456, 0.205) | 3.6075 | 3.6075 | 6.8726 | 6.8726 |

Over all the bands, weighted by how near each level is to its edge, the root mean square miss is 0.6 meV. The series doesn't overshoot the calculated edges.

### Valleys and band edges

A valley is a minimum of a band's distance from the gap. Minima with a barrier of under 15 meV between them count as one valley, which is placed at a point of symmetry if it holds one, and its depth is that of its lowest point. These lie within 0.3 eV of their edge. Copies are those that symmetry makes, less any that are joined in that way, and more copies or bands hold more carriers at the same energy.

| Carriers | k | Depth (eV) | Copies | Bands |
| --- | --- | --- | --- | --- |
| holes | (0.5, 0.5, 0) | 0.000 | 1 | 1 |
| holes | (0.117, 0.383, 0.5) | 0.120 | 2 | 1 |
| holes | (0, 0, 0) | 0.245 | 1 | 1 |
| holes | (0, 0.5, 0) | 0.251 | 1 | 1 |
| electrons | (0, 0.5, 0.5) | 0.000 | 1 | 1 |
| electrons | (0.5, 0, 0) | 0.211 | 1 | 1 |

The highest valence band is 0.21 eV wide among the calculated points, and the lowest conduction band 0.13 eV.

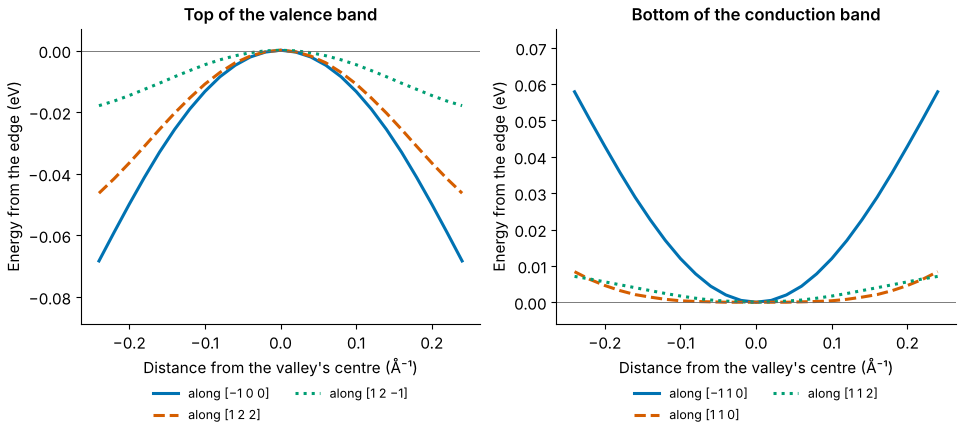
The interpolated bands of Al2ZnW3O13 (S12) near each edge, in r²SCAN, along the three principal axes of that side's conductivity. Thick lines are the band at the edge, and thin ones any of the next three that come into view. The two panels have their own scales.

The band at the holes' edge, in eV from that edge, through k = (0.5, 0.5, 0):

| Distance (Å⁻¹) | Along [−1 0 0] | Along [1 2 2] | Along [1 2 −1] |
| --- | --- | --- | --- |
| −0.24 | −0.0683 | −0.0463 | −0.0179 |
| −0.22 | −0.0590 | −0.0416 | −0.0164 |
| −0.20 | −0.0499 | −0.0365 | −0.0146 |
| −0.18 | −0.0412 | −0.0311 | −0.0126 |
| −0.16 | −0.0330 | −0.0256 | −0.0106 |
| −0.14 | −0.0256 | −0.0203 | −0.0085 |
| −0.12 | −0.0190 | −0.0154 | −0.0065 |
| −0.10 | −0.0133 | −0.0109 | −0.0046 |
| −0.08 | −0.0085 | −0.0071 | −0.0030 |
| −0.06 | −0.0048 | −0.0040 | −0.0017 |
| −0.04 | −0.0021 | −0.0018 | −0.0007 |
| −0.02 | −0.0005 | −0.0004 | −0.0001 |
| 0.00 | 0.0001 | 0.0001 | 0.0001 |
| 0.02 | −0.0005 | −0.0004 | −0.0001 |
| 0.04 | −0.0021 | −0.0018 | −0.0007 |
| 0.06 | −0.0048 | −0.0040 | −0.0017 |
| 0.08 | −0.0085 | −0.0071 | −0.0030 |
| 0.10 | −0.0133 | −0.0109 | −0.0046 |
| 0.12 | −0.0190 | −0.0154 | −0.0065 |
| 0.14 | −0.0256 | −0.0203 | −0.0085 |
| 0.16 | −0.0330 | −0.0256 | −0.0106 |
| 0.18 | −0.0412 | −0.0311 | −0.0126 |
| 0.20 | −0.0499 | −0.0365 | −0.0146 |
| 0.22 | −0.0590 | −0.0416 | −0.0164 |
| 0.24 | −0.0683 | −0.0463 | −0.0179 |

Its rise is its mean move away from the gap at ±0.04 Å⁻¹, and a parabola has m/mₑ = 3.81 eV Å² × k² over that rise. These masses are the fitted series' at this one point, and the next section's average over all the warm carriers.

| Along | Rise (meV) | Mass (mₑ) |
| --- | --- | --- |
| [−1 0 0] | 2.20 | 2.8 |
| [1 2 2] | 1.90 | 3.2 |
| [1 2 −1] | 0.80 | 7.6 |

The band at the electrons' edge, in eV from that edge, through k = (0, 0.5, 0.5):

| Distance (Å⁻¹) | Along [−1 1 0] | Along [1 1 0] | Along [1 1 2] |
| --- | --- | --- | --- |
| −0.24 | 0.0579 | 0.0084 | 0.0071 |
| −0.22 | 0.0503 | 0.0063 | 0.0064 |
| −0.20 | 0.0429 | 0.0046 | 0.0056 |
| −0.18 | 0.0357 | 0.0032 | 0.0048 |
| −0.16 | 0.0289 | 0.0021 | 0.0040 |
| −0.14 | 0.0227 | 0.0014 | 0.0032 |
| −0.12 | 0.0170 | 0.0008 | 0.0024 |
| −0.10 | 0.0120 | 0.0004 | 0.0017 |
| −0.08 | 0.0078 | 0.0002 | 0.0011 |
| −0.06 | 0.0044 | 0.0001 | 0.0006 |
| −0.04 | 0.0020 | 0.0000 | 0.0003 |
| −0.02 | 0.0005 | 0.0000 | 0.0001 |
| 0.00 | 0.0000 | 0.0000 | 0.0000 |
| 0.02 | 0.0005 | 0.0000 | 0.0001 |
| 0.04 | 0.0020 | 0.0000 | 0.0003 |
| 0.06 | 0.0044 | 0.0001 | 0.0006 |
| 0.08 | 0.0078 | 0.0002 | 0.0011 |
| 0.10 | 0.0120 | 0.0004 | 0.0017 |
| 0.12 | 0.0170 | 0.0008 | 0.0024 |
| 0.14 | 0.0227 | 0.0014 | 0.0032 |
| 0.16 | 0.0289 | 0.0021 | 0.0040 |
| 0.18 | 0.0357 | 0.0032 | 0.0048 |
| 0.20 | 0.0429 | 0.0046 | 0.0056 |
| 0.22 | 0.0503 | 0.0063 | 0.0064 |
| 0.24 | 0.0579 | 0.0084 | 0.0071 |

Its rises and masses are found in the same way. A rise that is smaller than the fit's miss gives only a rough mass.

| Along | Rise (meV) | Mass (mₑ) |
| --- | --- | --- |
| [−1 1 0] | 2.00 | 3.0 |
| [1 1 0] | 0.00 | flat |
| [1 1 2] | 0.30 | 20 |

### Effective masses

The mass that counts for conduction averages over every valley and band that the carriers occupy. With one time τ between collisions, σ = ne²τ/m, so the calculated σ/τ and n give the tensor 1/m without any knowledge of τ.

For holes at 300 K, BoltzTraP2 returned these densities and conductivities, with σ/τ in 10¹⁶ S/(m s):

| Fermi level into the band (eV) | Holes per cm³ | xx | xy | xz | yy | yz | zz |
| --- | --- | --- | --- | --- | --- | --- | --- |
| −0.270 | 1.42×10¹⁶ | 0.0084 | −0.0004 | 0.0002 | 0.0021 | 0.0018 | 0.0053 |
| −0.250 | 3.08×10¹⁶ | 0.0182 | −0.0009 | 0.0005 | 0.0046 | 0.0038 | 0.0115 |
| −0.230 | 6.68×10¹⁶ | 0.0394 | −0.0019 | 0.0010 | 0.0100 | 0.0082 | 0.0250 |
| −0.210 | 1.45×10¹⁷ | 0.0853 | −0.0040 | 0.0023 | 0.0217 | 0.0179 | 0.0542 |
| −0.190 | 3.14×10¹⁷ | 0.1849 | −0.0088 | 0.0049 | 0.0470 | 0.0387 | 0.1175 |
| −0.170 | 6.80×10¹⁷ | 0.4008 | −0.0190 | 0.0107 | 0.1018 | 0.0839 | 0.2546 |
| −0.150 | 1.47×10¹⁸ | 0.8682 | −0.0411 | 0.0231 | 0.2204 | 0.1818 | 0.5514 |
| −0.130 | 3.19×10¹⁸ | 1.8794 | −0.0889 | 0.0500 | 0.4772 | 0.3934 | 1.1931 |
| −0.110 | 6.90×10¹⁸ | 4.0619 | −0.1921 | 0.1082 | 1.0315 | 0.8499 | 2.5770 |
| −0.090 | 1.49×10¹⁹ | 8.7497 | −0.4135 | 0.2331 | 2.2224 | 1.8290 | 5.5427 |
| −0.070 | 3.19×10¹⁹ | 18.7143 | −0.8833 | 0.4987 | 4.7553 | 3.9039 | 11.8171 |
| −0.050 | 6.76×10¹⁹ | 39.4442 | −1.8580 | 1.0512 | 10.0332 | 8.1916 | 24.7394 |

Between those rows, the 1.0×10¹⁷ holes per cm³ of a net doping of 10¹⁷ have this σ/τ, in the same unit:

```
    0.058976    -0.002791     0.001570
   -0.002791     0.014975     0.012349
    0.001570     0.012349     0.037464
```

Dividing by ne²/mₑ = 0.2818, also in that unit, gives 1/m in 1/mₑ:

```
    0.20929    -0.00990     0.00557
   -0.00990     0.05314     0.04382
    0.00557     0.04382     0.13295
```

Its principal masses are 4.8 along [1 0 0], 6.6 along [1 2 2] and over 30 along [1 2 −1]. The conductivity mass of grains side by side is their harmonic mean, 7.59 mₑ. The Fermi level lies 0.220 eV from the edge, inside the gap, where one parabolic band of free electrons would hold 5.14×10¹⁵ per cm³. The density-of-states mass is therefore (1.00×10¹⁷/5.14×10¹⁵)^(2/3) = 7.23 mₑ.

With four different tenths of the k-points left out of the fit, though never the two at the edges, the conductivity mass is 7.591, 7.587, 7.598 and 7.589. Its largest change, 0.010 mₑ, is taken as the error from the sampling.

For electrons at 300 K, BoltzTraP2 returned these densities and conductivities, with σ/τ in 10¹⁶ S/(m s):

| Fermi level into the band (eV) | Electrons per cm³ | xx | xy | xz | yy | yz | zz |
| --- | --- | --- | --- | --- | --- | --- | --- |
| −0.290 | 1.44×10¹⁶ | 0.0042 | −0.0016 | −0.0001 | 0.0032 | 0.0001 | 0.0002 |
| −0.270 | 3.12×10¹⁶ | 0.0091 | −0.0035 | −0.0002 | 0.0069 | 0.0001 | 0.0004 |
| −0.250 | 6.76×10¹⁶ | 0.0196 | −0.0077 | −0.0004 | 0.0149 | 0.0003 | 0.0008 |
| −0.230 | 1.47×10¹⁷ | 0.0426 | −0.0167 | −0.0008 | 0.0324 | 0.0006 | 0.0017 |
| −0.210 | 3.18×10¹⁷ | 0.0922 | −0.0361 | −0.0017 | 0.0701 | 0.0013 | 0.0037 |
| −0.190 | 6.88×10¹⁷ | 0.1999 | −0.0783 | −0.0036 | 0.1520 | 0.0028 | 0.0080 |
| −0.170 | 1.49×10¹⁸ | 0.4331 | −0.1696 | −0.0078 | 0.3293 | 0.0061 | 0.0174 |
| −0.150 | 3.23×10¹⁸ | 0.9378 | −0.3672 | −0.0169 | 0.7130 | 0.0132 | 0.0377 |
| −0.130 | 6.99×10¹⁸ | 2.0282 | −0.7940 | −0.0365 | 1.5425 | 0.0286 | 0.0814 |
| −0.110 | 1.51×10¹⁹ | 4.3753 | −1.7119 | −0.0785 | 3.3288 | 0.0615 | 0.1753 |
| −0.090 | 3.25×10¹⁹ | 9.3867 | −3.6685 | −0.1675 | 7.1478 | 0.1316 | 0.3746 |
| −0.070 | 6.94×10¹⁹ | 19.9047 | −7.7607 | −0.3506 | 15.1855 | 0.2769 | 0.7876 |

Between those rows, the 1.0×10¹⁷ electrons per cm³ of a net doping of 10¹⁷ have this σ/τ, in the same unit:

```
    0.029036    -0.011372    -0.000524
   -0.011372     0.022074     0.000410
   -0.000524     0.000410     0.001168
```

Dividing by ne²/mₑ = 0.2818, also in that unit, gives 1/m in 1/mₑ:

```
    0.10304    -0.04035    -0.00186
   -0.04035     0.07834     0.00145
   -0.00186     0.00145     0.00414
```

Its principal masses are 7.5 along [1 −1 0], 21 along [1 1 0] and over 30 along [1 1 2]. The conductivity mass of grains side by side is their harmonic mean, 16.2 mₑ. The Fermi level lies 0.240 eV from the edge, inside the gap, where one parabolic band of free electrons would hold 2.34×10¹⁵ per cm³. The density-of-states mass is therefore (1.00×10¹⁷/2.34×10¹⁵)^(2/3) = 12.2 mₑ.

With four different tenths of the k-points left out of the fit, though never the two at the edges, the conductivity mass is 16.18, 16.17, 16.18 and 16.18. Its largest change, 0.0075 mₑ, is taken as the error from the sampling. BoltzTraP2's four fits and sums, for both carriers, took 26 s on 4 CPUs (AMD EPYC).

Hotter carriers reach further from the edge, where a band is no longer a parabola and other valleys begin:

| Carriers | T (K) | Lightest | Middle | Heaviest | Conductivity mass | Density-of-states mass |
| --- | --- | --- | --- | --- | --- | --- |
| holes | 300 | 4.76 | 6.57 | over 30 | 7.59 | 7.23 |
| holes | 600 | 7.24 | 11.0 | over 30 | 11.4 | 6.95 |
| holes | 900 | 10.4 | 15.3 | over 30 | 15.6 | 6.59 |
| electrons | 300 | 7.52 | 20.6 | over 30 | 16.2 | 12.2 |
| electrons | 600 | 12.3 | over 30 | over 30 | 25.9 | 9.24 |
| electrons | 900 | 17.5 | over 30 | over 30 | over 30 | 7.52 |

### The undoped crystal

A band holds carriers as N = 2(m kT/2πħ²)^(3/2) levels at its edge would, with m the density-of-states mass above. Heat then excites nᵢ = √(N_c N_v) exp(−E_g/2kT) of each kind. The gap is 3.198 + 2.017 = 5.215 eV, with the correction from the dielectric-dependent hybrid of r²SCAN, and is kept at its value for atoms at rest. Hybrids differ in how much exact exchange they mix in, and so in the gap. In the calculation of this polymorph's optics, HSE06 widens it by 4.260 − 3.198 = 1.062 eV. That would multiply nᵢ at 300 K by exp((2.017 − 1.062) eV/2kT), which is about 1.1×10⁸, and shows how uncertain nᵢ is.

| T (K) | N_c (per cm³) | N_v (per cm³) | E_g/2kT | nᵢ (per cm³) | Fermi level above the valence top (eV) |
| --- | --- | --- | --- | --- | --- |
| 300 | 1.07×10²¹ | 4.88×10²⁰ | 100.86 | 1.14×10⁻²³ | 2.597 |
| 600 | 1.99×10²¹ | 1.30×10²¹ | 50.43 | 0.202 | 2.596 |
| 900 | 2.69×10²¹ | 2.21×10²¹ | 33.62 | 6.10×10⁶ | 2.600 |

### Limits

A mass's error bar is its largest change when a tenth of the k-points is left out of the fit. That covers the sampling alone, and not the functional or the model. Spin–orbit coupling is left out of S12, though heavy elements make up much of a band edge in the run that relaxed the cell, so that side's mass is uncertain. No Boltzmann mobility is given for holes. The holes' conductivity mass is over 3 electron masses, so they would go only about an atomic spacing between collisions, and band transport doesn't describe them. No Boltzmann mobility is given for electrons. The electrons' conductivity mass is over 3 electron masses, so they would go only about an atomic spacing between collisions, and band transport doesn't describe them. Whether the crystal can be doped is a question for its defects.

## Thermoelectric transport in Al2ZnW3O13 (S12)

The bands are VASP's, in r²SCAN, with a Hubbard U where the polymorph has one.

The values are those of state S12, which stands for the polymorph. The bands, and any rates of scattering, are those of the calculation of the carriers.

### From the bands alone

The Seebeck coefficient S is the mean entropy that a carrier takes with it, over its charge. It depends on how the time between collisions changes with energy, and not on its size, so with few carriers, all of one kind, the bands nearly settle it. Rigid bands are filled to each doping. Two simple models show how much it hangs on the scattering: one time for all carriers, and a rate in proportion to the density of states, as sound waves give. σ/τ is the conductivity for each second of that one time. A mean S is tr(σS)/tr σ, in which each direction counts by its conductivity, so off-diagonal terms can put it outside the three entries shown. The second model's rate can turn the sign of S, which is that model's doing and no prediction. Where heat excites about as many carriers as the doping gives, electrons and holes cancel in S, which then hangs on the gap and on the ratio of their times.

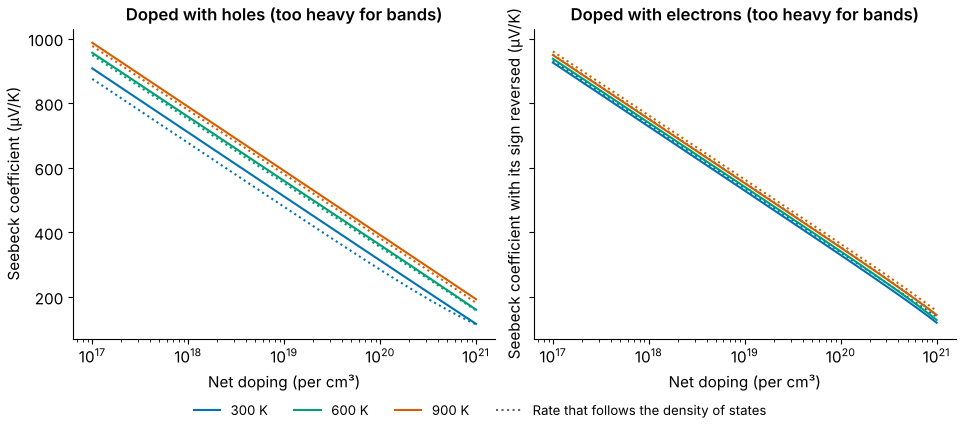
The Seebeck coefficient of Al2ZnW3O13 (S12) from its bands alone, for grains side by side. Solid lines give every carrier the same time between collisions, and dotted ones a rate of scattering in proportion to the density of states. Where the carriers are too heavy for bands, the values are only formal.

With holes, which are too heavy for band transport, so that these are formal values, BoltzTraP2's sums give the following, with S in μV/K:

| T (K) | Net doping per cm³ | Fermi level into the band (eV) | S xx | S yy | S zz | Mean S | Mean S in the second model | σ/τ (S/(m s)) |
| --- | --- | --- | --- | --- | --- | --- | --- | --- |
| 300 | 10¹⁷ | −0.220 | +913 | +958 | +886 | +908 | +875 | 3.71×10¹⁴ |
| 300 | 3×10¹⁷ | −0.191 | +818 | +863 | +791 | +813 | +781 | 1.11×10¹⁵ |
| 300 | 10¹⁸ | −0.160 | +715 | +760 | +687 | +710 | +677 | 3.71×10¹⁵ |
| 300 | 3×10¹⁸ | −0.132 | +620 | +665 | +593 | +615 | +582 | 1.11×10¹⁶ |
| 300 | 10¹⁹ | −0.100 | +516 | +562 | +489 | +511 | +479 | 3.71×10¹⁶ |
| 300 | 3×10¹⁹ | −0.072 | +421 | +468 | +394 | +417 | +385 | 1.11×10¹⁷ |
| 300 | 10²⁰ | −0.039 | +318 | +366 | +291 | +313 | +285 | 3.63×10¹⁷ |
| 300 | 3×10²⁰ | −0.008 | +223 | +277 | +196 | +219 | +198 | 1.04×10¹⁸ |
| 300 | 10²¹ | +0.035 | +115 | +183 | +94 | +117 | +115 | 2.98×10¹⁸ |
| 600 | 10¹⁷ | −0.490 | +948 | +1008 | +948 | +956 | +949 | 2.46×10¹⁴ |
| 600 | 3×10¹⁷ | −0.433 | +854 | +913 | +853 | +862 | +854 | 7.38×10¹⁴ |
| 600 | 10¹⁸ | −0.371 | +750 | +810 | +750 | +758 | +751 | 2.46×10¹⁵ |
| 600 | 3×10¹⁸ | −0.314 | +655 | +715 | +655 | +663 | +656 | 7.38×10¹⁵ |
| 600 | 10¹⁹ | −0.252 | +552 | +611 | +551 | +559 | +552 | 2.46×10¹⁶ |
| 600 | 3×10¹⁹ | −0.194 | +457 | +517 | +457 | +465 | +458 | 7.35×10¹⁶ |
| 600 | 10²⁰ | −0.131 | +353 | +413 | +353 | +361 | +354 | 2.43×10¹⁷ |
| 600 | 3×10²⁰ | −0.071 | +257 | +317 | +259 | +266 | +260 | 7.07×10¹⁷ |
| 600 | 10²¹ | +0.002 | +148 | +210 | +157 | +161 | +158 | 2.12×10¹⁸ |
| 900 | 10¹⁷ | −0.776 | +975 | +1025 | +990 | +987 | +977 | 1.80×10¹⁴ |
| 900 | 3×10¹⁷ | −0.691 | +880 | +930 | +896 | +893 | +883 | 5.41×10¹⁴ |
| 900 | 10¹⁸ | −0.597 | +777 | +827 | +792 | +789 | +779 | 1.80×10¹⁵ |
| 900 | 3×10¹⁸ | −0.512 | +682 | +732 | +697 | +694 | +684 | 5.41×10¹⁵ |
| 900 | 10¹⁹ | −0.418 | +578 | +628 | +594 | +591 | +580 | 1.80×10¹⁶ |
| 900 | 3×10¹⁹ | −0.333 | +483 | +533 | +499 | +496 | +486 | 5.39×10¹⁶ |
| 900 | 10²⁰ | −0.239 | +379 | +429 | +395 | +392 | +382 | 1.78×10¹⁷ |
| 900 | 3×10²⁰ | −0.151 | +284 | +334 | +301 | +297 | +287 | 5.22×10¹⁷ |
| 900 | 10²¹ | −0.047 | +178 | +227 | +200 | +193 | +182 | 1.60×10¹⁸ |

With four different tenths of the k-points left out of the fit, the mean S at 300 K and 10¹⁹ holes per cm³ is +511.1, +510.9, +511.3 and +511.2.

With electrons, which are too heavy for band transport, so that these are formal values, BoltzTraP2's sums give the following, with S in μV/K:

| T (K) | Net doping per cm³ | Fermi level into the band (eV) | S xx | S yy | S zz | Mean S | Mean S in the second model | σ/τ (S/(m s)) |
| --- | --- | --- | --- | --- | --- | --- | --- | --- |
| 300 | 10¹⁷ | −0.240 | −924 | −939 | −890 | −926 | −933 | 1.74×10¹⁴ |
| 300 | 3×10¹⁷ | −0.211 | −829 | −844 | −795 | −831 | −838 | 5.23×10¹⁴ |
| 300 | 10¹⁸ | −0.180 | −725 | −740 | −691 | −728 | −734 | 1.74×10¹⁵ |
| 300 | 3×10¹⁸ | −0.152 | −631 | −646 | −597 | −633 | −640 | 5.23×10¹⁵ |
| 300 | 10¹⁹ | −0.121 | −527 | −542 | −493 | −529 | −536 | 1.74×10¹⁶ |
| 300 | 3×10¹⁹ | −0.092 | −432 | −447 | −398 | −434 | −441 | 5.20×10¹⁶ |
| 300 | 10²⁰ | −0.060 | −327 | −342 | −294 | −330 | −338 | 1.71×10¹⁷ |
| 300 | 3×10²⁰ | −0.030 | −230 | −246 | −198 | −233 | −243 | 4.98×10¹⁷ |
| 300 | 10²¹ | +0.010 | −115 | −133 | −87 | −120 | −138 | 1.46×10¹⁸ |
| 600 | 10¹⁷ | −0.512 | −934 | −946 | −919 | −938 | −951 | 1.09×10¹⁴ |
| 600 | 3×10¹⁷ | −0.455 | −839 | −851 | −824 | −843 | −856 | 3.26×10¹⁴ |
| 600 | 10¹⁸ | −0.393 | −735 | −747 | −721 | −739 | −752 | 1.09×10¹⁵ |
| 600 | 3×10¹⁸ | −0.336 | −641 | −652 | −626 | −645 | −657 | 3.26×10¹⁵ |
| 600 | 10¹⁹ | −0.274 | −537 | −549 | −522 | −541 | −554 | 1.09×10¹⁶ |
| 600 | 3×10¹⁹ | −0.217 | −442 | −454 | −427 | −446 | −459 | 3.25×10¹⁶ |
| 600 | 10²⁰ | −0.153 | −337 | −349 | −323 | −341 | −354 | 1.07×10¹⁷ |
| 600 | 3×10²⁰ | −0.094 | −239 | −251 | −226 | −243 | −257 | 3.10×10¹⁷ |
| 600 | 10²¹ | −0.020 | −124 | −136 | −113 | −129 | −144 | 9.05×10¹⁷ |
| 900 | 10¹⁷ | −0.791 | −945 | −954 | −962 | −949 | −961 | 7.70×10¹³ |
| 900 | 3×10¹⁷ | −0.706 | −851 | −860 | −868 | −855 | −866 | 2.31×10¹⁴ |
| 900 | 10¹⁸ | −0.612 | −747 | −756 | −764 | −751 | −762 | 7.70×10¹⁴ |
| 900 | 3×10¹⁸ | −0.527 | −652 | −661 | −669 | −656 | −667 | 2.31×10¹⁵ |
| 900 | 10¹⁹ | −0.434 | −548 | −558 | −566 | −552 | −564 | 7.69×10¹⁵ |
| 900 | 3×10¹⁹ | −0.348 | −453 | −463 | −471 | −457 | −469 | 2.30×10¹⁶ |
| 900 | 10²⁰ | −0.254 | −349 | −358 | −367 | −353 | −364 | 7.57×10¹⁶ |
| 900 | 3×10²⁰ | −0.165 | −252 | −261 | −273 | −256 | −268 | 2.20×10¹⁷ |
| 900 | 10²¹ | −0.058 | −140 | −149 | −173 | −144 | −156 | 6.43×10¹⁷ |

With four different tenths of the k-points left out of the fit, the mean S at 300 K and 10¹⁹ electrons per cm³ is −529.0, −529.0, −529.0 and −529.1.

### Limits

The error bar on a Seebeck coefficient from the bands alone is its largest change when a tenth of the k-points is left out of the fit. That covers the sampling alone, and not the functional or the model. Spin–orbit coupling is left out of S12, though heavy elements make up much of a band edge in the run that relaxed the cell, so that side's mass is uncertain. No power factor is given for holes. The holes' conductivity mass is over 3 electron masses, so they would go only about an atomic spacing between collisions, and band transport doesn't describe them. No power factor is given for electrons. The electrons' conductivity mass is over 3 electron masses, so they would go only about an atomic spacing between collisions, and band transport doesn't describe them. The holes are so heavy that they may hop, and the Seebeck coefficient of a band then doesn't apply. The electrons are so heavy that they may hop, and the Seebeck coefficient of a band then doesn't apply. The bands are taken as rigid, and as they are at 0 K. Whether the crystal can be doped so far, or survives these temperatures, isn't decided here.
